# Simulated properties of Na2Cu4TeCl8, polymorph F2

The nominal charges in Na2Cu4TeCl8 are Na +1, Cu +2, Te -2 and Cl -1. A structure search gave the polymorphs and their orderings their names. “The learned potential” is the interatomic potential of that search. Our DFT code, like VASP, is a plane-wave DFT code. These logs supplement a report on the compound, whose other calculations supply the inputs that aren't derived here.

F2-1, one ordering of polymorph F2, as relaxed in r²SCAN+rVV10 with no U, in fractional coordinates:
P1; a 8.634, b 9.761, c 10.046, α 66.3, β 64.7, γ 65.3
Na 0.675 0.451 0.570
Na 0.624 0.982 0.599
Na 0.159 0.972 0.054
Na 0.086 0.487 0.109
Cu 0.723 0.323 0.995
Cu 0.643 0.633 0.894
Cu 0.050 0.540 0.538
Cu 0.933 0.012 0.794
Cu 0.165 0.756 0.537
Cu 0.166 0.134 0.391
Cu 0.537 0.035 0.046
Cu 0.466 0.603 0.193
Te 0.219 0.376 0.716
Te 0.697 0.888 0.232
Cl 0.661 0.614 0.270
Cl 0.796 0.120 0.199
Cl 0.957 0.994 0.568
Cl 0.528 0.889 0.912
Cl 0.171 0.735 0.321
Cl 0.002 0.812 0.992
Cl 0.911 0.462 0.946
Cl 0.747 0.666 0.631
Cl 0.148 0.127 0.760
Cl 0.318 0.616 0.701
Cl 0.427 0.497 0.058
Cl 0.034 0.386 0.414
Cl 0.676 0.223 0.848
Cl 0.512 0.300 0.506
Cl 0.418 0.973 0.453
Cl 0.236 0.166 0.134
Na has 5 or 6 Cl at 2.71–3.22 Å; Cu has 3 or 4 Te/Cl at 2.18–2.42 Å; Te–Cl contacts of 2.55–2.77 Å.
By those neighbours, the Na polyhedra share corners and edges with one another and form sheets; the Cu polyhedra share corners and edges with one another and form sheets. All the bonds between cations and anions together form a three-dimensional network.

A calculation below may use another cell or other axes, or relax the structure again.

## Magnetism of Na2Cu4TeCl8, polymorph F2

These runs look for the magnetic ground state. They fix a Hubbard U, try several fillings of the open shells, and go on to compare spin orders where there are any to compare.

Starting structure, polymorph F2 (state F2-1), as r²SCAN+rVV10 relaxed it
atoms  volume (Å³ an atom)
30     22.311

Our DFT code, linear response in r²SCAN+U, polymorph F2, in a first state, with U in = Cu 4.0 eV, cell repeated 1×1×1
Crystal: 30 atoms, lattice volume = 669.328 Å³
Cu (atom 20 and its equivalents): n₀ = 9.9151, χ₀ = -0.0218 eV⁻¹, χ = -0.0158 eV⁻¹, U = 17.455 eV
Cu (atom 21 and its equivalents): n₀ = 9.9152, χ₀ = -0.0207 eV⁻¹, χ = -0.0149 eV⁻¹, U = 18.541 eV
Cu (atom 22 and its equivalents): n₀ = 9.8709, χ₀ = -0.0408 eV⁻¹, χ = -0.0265 eV⁻¹, U = 13.185 eV
Cu (atom 23 and its equivalents): n₀ = 9.8985, χ₀ = -0.0315 eV⁻¹, χ = -0.0219 eV⁻¹, U = 13.832 eV
Cu (atom 24 and its equivalents): n₀ = 9.9039, χ₀ = -0.0241 eV⁻¹, χ = -0.0180 eV⁻¹, U = 13.956 eV
Cu (atom 25 and its equivalents): n₀ = 9.9117, χ₀ = -0.0252 eV⁻¹, χ = -0.0179 eV⁻¹, U = 16.170 eV
Cu (atom 26 and its equivalents): n₀ = 9.8693, χ₀ = -0.0433 eV⁻¹, χ = -0.0279 eV⁻¹, U = 12.803 eV
Cu (atom 27 and its equivalents): n₀ = 9.8923, χ₀ = -0.0281 eV⁻¹, χ = -0.0206 eV⁻¹, U = 13.039 eV

Mean energy of the shell's filled levels (eV), polymorph F2, and the U at which r²SCAN+U meets HSE06: U in + (HSE06 − at U in) / (at U in + 1 − at U in)
element  measured from                       HSE06  at U in  at U in + 1  U (eV)
Cu       the mean of the filled Cl p levels  2.018  1.229    0.819        2.07

U by element, polymorph F2. The U used comes from the state before the last search, as the mean over that element's sites, and the last column is how far it moves when recalculated in that search's lowest state
element  U used (eV)  from              change (eV)
Cu       2.07         matched to HSE06  no usable value

Occupation-matrix control in r²SCAN+U, polymorph F2, Cu with 10 electrons: 1 of 1 starts converged (the shell has 1 high-spin filling), and the lowest 1 are listed
start                                     above lowest (eV an ion)  gap (eV)  moments (μB)
↑ z2 xz yz x2-y2 xy, ↓ z2 xz yz x2-y2 xy  0.0000                    1.48      Cu |m| 0.00 to 0.00

Our DFT code, U-ramping in r²SCAN+U, polymorph F2 (some columns)
ramp step   1: up U = 0.0000 eV  F+E_penalty+E_count = -90359.05210761 eV  (n_scf = 22, accepted)
ramp step   2: up U = 0.2500 eV  F+E_penalty+E_count = -90358.90294303 eV  (n_scf = 13, accepted)
ramp step   3: up U = 0.5000 eV  F+E_penalty+E_count = -90358.75767057 eV  (n_scf = 13, accepted)
ramp step   4: up U = 1.0000 eV  F+E_penalty+E_count = -90358.47831945 eV  (n_scf = 14, accepted)
ramp step   5: up U = 1.5000 eV  F+E_penalty+E_count = -90358.21310943 eV  (n_scf = 13, accepted)
ramp step   6: up U = 2.0700 eV  F+E_penalty+E_count = -90357.92686172 eV  (n_scf = 13, accepted)

The routes to the ground state at that U, polymorph F2. Each is named for its start, which the run is free to leave. The fillings tried have the nominal charge's count of electrons, or one within an electron of it. Where none of them beat the state that the search began with, an element's lowest filling is that state's
route                          E (eV)        gap (eV)  moments (μB)
lowest of all                  -90357.92686  1.478     Cu +0.00,-0.00,-0.00,-0.00,-0.00,-0.00,+0.00,+0.00
each element's lowest filling  -90357.92686  1.477     Cu +0.00,+0.00,+0.00,+0.00,+0.00,+0.00,+0.00,+0.00
Our code's search              -90357.92686  1.478     Cu +0.00,+0.00,+0.00,+0.00,+0.00,+0.00,+0.00,+0.00
U-ramping                      -90357.92686  1.478     Cu +0.00,-0.00,-0.00,-0.00,-0.00,-0.00,+0.00,+0.00

### Limits

An order is the lowest only among the collinear ones that were tried, and on the one state of the open shells that they started from. Any temperature is for classical spins with fitted couplings. For an open f shell that isn't half filled, those leave out the shell's large anisotropy, and the temperature is no prediction.

## Thermal expansion and heat capacity of polymorph F2

The phonons here are calculated in the learned interatomic potential that was used for the structure search.

A harmonic crystal doesn't expand. A real one does because its frequencies change with strain, so that straining it can lower the phonons' free energy at the cost of some elastic energy. Two routes are taken. The first expands to first order about the static structure, which gives every direction. The second finds the least of the free energy over several volumes, which also gives the bulk modulus against temperature, but it keeps the static shape of the cell at each volume. Neither includes the change of frequency that the phonons' own amplitudes bring.

Polymorph F2's values are those of ordering F2-1 (P1, 30 atoms) alone. It stands for 100% of the weight at 300 K, which is its own and that of any other orderings that weren't calculated and are assigned to it. It is periodic, so disorder among the sites isn't included.

### Polymorph F2

The ordering (P1, 30 atoms) was taken from DFT and relaxed again in the learned potential, since phonons need a structure at rest in the forces that are used. Its volume went from 22.311 to 22.795 Å³ per atom, a change of 2.2%, and the furthest that an atom moved within the cell was 0.163 Å. The conventional cell is then a = 8.675, b = 9.931 and c = 10.121 Å, with α = 65.7°, β = 64.1° and γ = 65.2°.

The force constants come from moving each of the 30 atoms of the primitive cell by ±0.02 Å along three axes, in a supercell of 1800 atoms whose shortest repeat is 36.1 Å. On a mesh of 10×8×8 wave vectors, which avoids Γ, the frequencies reach 9.22 THz and average 4.18 THz. As interpolated, the lowest is imaginary, at 0.24i THz, and the 0.01% of the modes that are imaginary or under 0.1 THz are left out of every sum.

The softest interpolated modes were calculated again in supercells that hold their wave vectors, which are given in the conventional cell's reciprocal axes.

| q | Atoms in the supercell | Lowest mode as interpolated (THz) | Calculated directly (THz) |
| --- | --- | --- | --- |
| (0, −1/9, 1/9) | 270 | 0.28i | 0.25 |
| (0, 1/8, −1/8) | 240 | 0.27i | 0.28 |

The mesh's modes are spread as follows, per atom of the crystal. Each mode is divided among the elements by their shares of its kinetic energy.

| Frequency (THz) | All | Na | Cl | Cu | Te |
| --- | --- | --- | --- | --- | --- |
| 0.00 to 0.31 | 0.0023 | 0.0001 | 0.0009 | 0.0008 | 0.0004 |
| 0.31 to 0.61 | 0.0290 | 0.0016 | 0.0100 | 0.0136 | 0.0037 |
| 0.61 to 0.92 | 0.1207 | 0.0043 | 0.0324 | 0.0745 | 0.0096 |
| 0.92 to 1.23 | 0.1789 | 0.0089 | 0.0491 | 0.1055 | 0.0153 |
| 1.23 to 1.54 | 0.1763 | 0.0099 | 0.0522 | 0.0990 | 0.0151 |
| 1.54 to 1.84 | 0.1705 | 0.0139 | 0.0572 | 0.0828 | 0.0167 |
| 1.84 to 2.15 | 0.1519 | 0.0177 | 0.0588 | 0.0640 | 0.0114 |
| 2.15 to 2.46 | 0.1364 | 0.0164 | 0.0537 | 0.0519 | 0.0144 |
| 2.46 to 2.77 | 0.1209 | 0.0127 | 0.0599 | 0.0364 | 0.0119 |
| 2.77 to 3.07 | 0.0802 | 0.0108 | 0.0434 | 0.0180 | 0.0080 |
| 3.07 to 3.38 | 0.0714 | 0.0086 | 0.0486 | 0.0104 | 0.0038 |
| 3.38 to 3.69 | 0.0817 | 0.0152 | 0.0495 | 0.0137 | 0.0033 |
| 3.69 to 4.00 | 0.1130 | 0.0324 | 0.0618 | 0.0159 | 0.0030 |
| 4.00 to 4.30 | 0.0756 | 0.0170 | 0.0444 | 0.0107 | 0.0035 |
| 4.30 to 4.61 | 0.1219 | 0.0426 | 0.0538 | 0.0186 | 0.0069 |
| 4.61 to 4.92 | 0.1378 | 0.0384 | 0.0746 | 0.0156 | 0.0092 |
| 4.92 to 5.23 | 0.1639 | 0.0377 | 0.0869 | 0.0249 | 0.0143 |
| 5.23 to 5.53 | 0.1391 | 0.0286 | 0.0778 | 0.0212 | 0.0115 |
| 5.53 to 5.84 | 0.1424 | 0.0373 | 0.0793 | 0.0169 | 0.0089 |
| 5.84 to 6.15 | 0.1110 | 0.0222 | 0.0704 | 0.0128 | 0.0056 |
| 6.15 to 6.46 | 0.1144 | 0.0086 | 0.0824 | 0.0204 | 0.0029 |
| 6.46 to 6.76 | 0.0664 | 0.0052 | 0.0498 | 0.0090 | 0.0023 |
| 6.76 to 7.07 | 0.0743 | 0.0027 | 0.0592 | 0.0109 | 0.0015 |
| 7.07 to 7.38 | 0.0656 | 0.0019 | 0.0542 | 0.0081 | 0.0015 |
| 7.38 to 7.68 | 0.0730 | 0.0014 | 0.0609 | 0.0084 | 0.0024 |
| 7.68 to 7.99 | 0.0800 | 0.0014 | 0.0662 | 0.0093 | 0.0032 |
| 7.99 to 8.30 | 0.0780 | 0.0012 | 0.0673 | 0.0064 | 0.0031 |
| 8.30 to 8.61 | 0.0764 | 0.0009 | 0.0618 | 0.0092 | 0.0046 |
| 8.61 to 8.91 | 0.0136 | 0.0003 | 0.0108 | 0.0006 | 0.0019 |
| 8.91 to 9.22 | 0.0333 | 0.0001 | 0.0226 | 0.0105 | 0.0001 |

#### Heat capacity and entropy

With x = hν/kT, a mode adds k·x²eˣ/(eˣ − 1)² to the heat capacity, k[x/(eˣ − 1) − ln(1 − e⁻ˣ)] to the entropy, and hν/2 + kT ln(1 − e⁻ˣ) to the free energy. These are averaged over the mesh, and given per atom. The mean square frequency is 22.99 THz², which corresponds to a Debye temperature of (h/k)·√(5⟨ν²⟩/3) = 297 K.

| T (K) | Free energy (meV) | Energy (meV) | Entropy (k) | Cv (k) | Cv (J/(g K)) |
| --- | --- | --- | --- | --- | --- |
| 0 | 25.95 | 25.95 | 0.0000 | 0.0000 | 0.0000 |
| 30 | 25.58 | 26.68 | 0.4235 | 0.7105 | 0.1246 |
| 40 | 25.12 | 27.41 | 0.6652 | 0.9792 | 0.1717 |
| 50 | 24.44 | 28.36 | 0.9108 | 1.2286 | 0.2154 |
| 75 | 21.82 | 31.60 | 1.5131 | 1.7508 | 0.3070 |
| 100 | 17.95 | 35.79 | 2.0701 | 2.1150 | 0.3708 |
| 125 | 12.94 | 40.62 | 2.5699 | 2.3564 | 0.4131 |
| 150 | 6.92 | 45.88 | 3.0147 | 2.5174 | 0.4413 |
| 200 | −7.75 | 57.18 | 3.7677 | 2.7050 | 0.4742 |
| 250 | −25.35 | 69.07 | 4.3829 | 2.8033 | 0.4915 |
| 300 | −45.38 | 81.28 | 4.8995 | 2.8601 | 0.5014 |
| 350 | −67.47 | 93.69 | 5.3433 | 2.8957 | 0.5077 |
| 400 | −91.35 | 106.22 | 5.7316 | 2.9193 | 0.5118 |
| 450 | −116.80 | 118.83 | 6.0764 | 2.9358 | 0.5147 |
| 500 | −143.66 | 131.51 | 6.3864 | 2.9477 | 0.5168 |
| 600 | −201.08 | 156.98 | 6.9253 | 2.9633 | 0.5195 |
| 700 | −262.78 | 182.56 | 7.3829 | 2.9728 | 0.5212 |
| 800 | −328.15 | 208.21 | 7.7803 | 2.9791 | 0.5223 |
| 900 | −396.74 | 233.90 | 8.1314 | 2.9833 | 0.5230 |
| 1000 | −468.19 | 259.62 | 8.4459 | 2.9864 | 0.5236 |

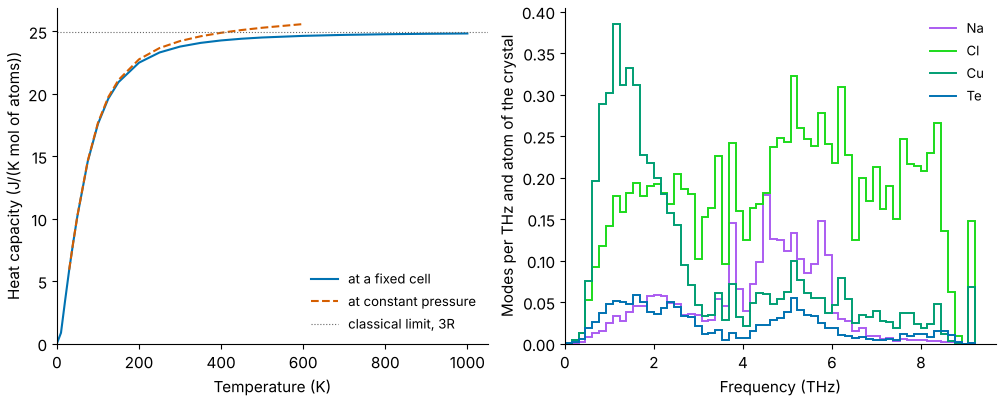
The lattice's heat capacity in F2 (left), and the density of the phonons from which it comes, divided among the elements by their shares of each mode's kinetic energy (right). The curve at constant pressure ends before the strain from warming passes 1.7% in the mean or 3% in one direction.

#### Stiffness

The cell was strained by ±0.6% in each of the six Voigt directions, with shears as engineering strains, and its atoms were relaxed each time. x, y and z are the Cartesian axes in which the conventional cell's unit vectors are a = (−1.000, 0.000, 0.000), b = (−0.419, 0.908, 0.000), c = (−0.436, 0.252, −0.864). Stresses are in GPa, and positive in tension.

| Strain | xx | yy | zz | yz | xz | xy | Energy (meV/atom) | Largest shift (Å) |
| --- | --- | --- | --- | --- | --- | --- | --- | --- |
| +xx | 0.178 | 0.097 | 0.110 | 0.007 | 0.003 | −0.005 | 0.078 | 0.028 |
| −xx | −0.184 | −0.101 | −0.115 | −0.008 | −0.003 | 0.006 | 0.080 | 0.029 |
| +yy | 0.097 | 0.213 | 0.128 | −0.019 | −0.001 | −0.006 | 0.093 | 0.022 |
| −yy | −0.101 | −0.219 | −0.134 | 0.019 | 0.002 | 0.006 | 0.095 | 0.021 |
| +zz | 0.109 | 0.127 | 0.171 | −0.011 | −0.001 | −0.010 | 0.075 | 0.028 |
| −zz | −0.116 | −0.134 | −0.181 | 0.012 | −0.001 | 0.010 | 0.077 | 0.027 |
| +yz | 0.007 | −0.019 | −0.012 | 0.066 | 0.001 | −0.003 | 0.029 | 0.012 |
| −yz | −0.007 | 0.019 | 0.011 | −0.065 | −0.001 | 0.003 | 0.029 | 0.012 |
| +xz | 0.002 | −0.002 | −0.001 | 0.001 | 0.050 | 0.012 | 0.023 | 0.010 |
| −xz | −0.003 | 0.001 | −0.001 | −0.001 | −0.050 | −0.012 | 0.022 | 0.011 |
| +xy | −0.006 | −0.007 | −0.010 | −0.003 | 0.012 | 0.043 | 0.020 | 0.011 |
| −xy | 0.004 | 0.005 | 0.009 | 0.003 | −0.012 | −0.044 | 0.019 | 0.011 |

Each column of the stiffness is the difference between two such stresses over 0.012. So C₁₁ = (0.178 − (−0.184))/0.012 = 30.2 GPa. Making the matrix symmetric and giving it the relaxed structure's symmetry changes no entry by more than 0.1 GPa.

| C (GPa) | xx | yy | zz | yz | xz | xy |
| --- | --- | --- | --- | --- | --- | --- |
| xx | 30.2 | 16.5 | 18.8 | 1.2 | 0.5 | −0.9 |
| yy | 16.5 | 36.1 | 21.8 | −3.1 | −0.3 | −1.0 |
| zz | 18.8 | 21.8 | 29.3 | −1.9 | 0.0 | −1.6 |
| yz | 1.2 | −3.1 | −1.9 | 11.0 | 0.2 | −0.5 |
| xz | 0.5 | −0.3 | 0.0 | 0.2 | 8.4 | 2.0 |
| xy | −0.9 | −1.0 | −1.6 | −0.5 | 2.0 | 7.2 |

Its least eigenvalue is 5.5 GPa, so it resists every strain. Its inverse is the compliance S, and one over the sum of S's upper left nine entries is the static bulk modulus under even pressure, 22.7 GPa.

#### Grüneisen parameters

The force constants were calculated again in each of the twelve strained cells. A mode with eigenvector e and angular frequency ω then has γᵢ = −⟨e|∂D/∂εᵢ|e⟩/(2ω²) = −∂ln ω/∂εᵢ, where D is the dynamical matrix, and its volume parameter is the mean of γ along x, y and z. The optical modes at Γ are these. Modes within 0.005 THz share their mean. No separate long-range electric term is added to the phonons, so the splitting of longitudinal from transverse optical modes is missing at Γ and rough near it.

| Mode | THz | Mostly | γ xx | γ yy | γ zz | γ volume |
| --- | --- | --- | --- | --- | --- | --- |
| 4 | 0.77 | Cu 80% | −0.93 | 2.40 | −2.44 | −0.32 |
| 5 | 0.84 | Cu 63% | −2.60 | −2.66 | −4.45 | −3.24 |
| 6 | 0.91 | Cu 71% | −2.32 | −1.22 | 0.84 | −0.90 |
| 7 | 1.00 | Cu 72% | −0.60 | 0.51 | −1.35 | −0.48 |
| 8 | 1.03 | Cu 63% | −7.24 | 0.76 | −2.15 | −2.88 |
| 9 | 1.12 | Cu 65% | −8.36 | 0.99 | −2.17 | −3.18 |
| 10 | 1.22 | Cu 67% | −3.54 | −2.07 | −3.33 | −2.98 |
| 11 | 1.29 | Cu 61% | −0.51 | −0.62 | 1.29 | 0.06 |
| 12 | 1.32 | Cu 58% | −0.12 | −1.34 | −0.11 | −0.52 |
| 13 | 1.34 | Cu 64% | −5.07 | 0.84 | −2.88 | −2.37 |
| 14 | 1.45 | Cu 51% | −0.15 | 0.26 | 0.40 | 0.17 |
| 15 | 1.49 | Cl 37% | 1.96 | 0.51 | 0.92 | 1.13 |
| 16 | 1.58 | Cu 47% | 0.40 | 0.21 | 0.29 | 0.30 |
| 17 | 1.60 | Cu 64% | −2.56 | 0.29 | −0.77 | −1.01 |
| 18 | 1.67 | Cu 42% | −0.41 | 0.06 | 1.14 | 0.26 |
| 19 | 1.68 | Cu 50% | −0.42 | −0.47 | 0.20 | −0.23 |
| 20 | 1.76 | Cu 51% | −1.16 | 0.28 | 0.10 | −0.26 |
| 21 | 1.89 | Cu 54% | 0.12 | 0.00 | 0.75 | 0.29 |
| 22 | 1.94 | Cu 50% | −0.78 | 0.18 | −0.23 | −0.27 |
| 23 | 1.98 | Cl 53% | 0.92 | 1.24 | 1.09 | 1.08 |
| 24 | 2.07 | Cu 62% | 0.03 | 0.29 | 0.21 | 0.18 |
| 25 | 2.09 | Cu 41% | 0.37 | 0.23 | 0.25 | 0.28 |
| 26 | 2.18 | Cl 46% | 1.17 | 0.12 | 0.72 | 0.67 |
| 27 | 2.29 | Cu 40% | 0.64 | 0.48 | 0.62 | 0.58 |
| 28 | 2.41 | Cl 51% | 0.66 | 0.54 | 0.46 | 0.55 |
| 29 | 2.45 | Cl 45% | 0.85 | 0.60 | 0.26 | 0.57 |
| 30 | 2.49 | Cl 50% | 0.64 | 0.71 | 0.27 | 0.54 |
| 31 | 2.58 | Cl 43% | 1.54 | 1.01 | 0.62 | 1.06 |
| 32 | 2.69 | Cl 56% | 1.21 | 0.89 | 0.39 | 0.83 |
| 33 | 2.81 | Cl 50% | 1.26 | 1.70 | 1.54 | 1.50 |
| 34 | 2.84 | Cl 54% | 0.59 | 1.15 | 0.82 | 0.85 |
| 35 | 2.99 | Cl 55% | 1.30 | 1.06 | 1.06 | 1.14 |
| 36 | 3.16 | Cl 75% | 1.06 | 0.77 | 0.77 | 0.87 |
| 37 | 3.29 | Cl 61% | 0.99 | 1.13 | 0.69 | 0.94 |
| 38 | 3.42 | Cl 45% | 0.68 | 0.86 | 1.53 | 1.02 |
| 39 | 3.46 | Cl 71% | 0.87 | 0.36 | 0.83 | 0.69 |
| 40 | 3.62 | Cl 64% | 1.94 | 1.70 | 1.27 | 1.63 |
| 41 | 3.71 | Na 42% | 1.06 | 0.84 | 2.17 | 1.36 |
| 42 | 3.81 | Cl 66% | 2.27 | 2.19 | 1.79 | 2.08 |
| 43 | 3.90 | Cl 60% | 1.84 | 1.25 | 1.05 | 1.38 |
| 44 | 4.18 | Cl 63% | 0.87 | 1.22 | 1.44 | 1.18 |
| 45 | 4.21 | Cl 58% | 1.75 | 2.02 | 1.58 | 1.78 |
| 46 | 4.32 | Cl 63% | 0.69 | 0.92 | 1.06 | 0.89 |
| 47 | 4.48 | Na 49% | 0.86 | 2.36 | 1.96 | 1.72 |
| 48 | 4.51 | Cl 35% | 0.85 | 0.69 | 1.63 | 1.06 |
| 49 | 4.61 | Cl 63% | 1.20 | 1.25 | 1.39 | 1.28 |
| 50 | 4.65 | Cl 49% | 1.49 | 1.73 | 1.24 | 1.49 |
| 51 | 4.76 | Cl 52% | 1.77 | 1.39 | 1.59 | 1.58 |
| 52 | 4.81 | Na 61% | 1.53 | 3.02 | 1.57 | 2.04 |
| 53 | 4.82 | Cl 53% | 1.10 | 1.70 | 2.32 | 1.71 |
| 54 | 4.94 | Cl 41% | 1.15 | 0.99 | 1.57 | 1.24 |
| 55 | 4.98 | Cl 49% | 1.77 | 1.61 | 1.21 | 1.53 |
| 56 | 5.04 | Cl 59% | 1.44 | 1.66 | 1.21 | 1.44 |
| 57 | 5.10 | Cl 63% | 1.68 | 1.45 | 1.77 | 1.63 |
| 58 | 5.16 | Cl 65% | 1.88 | 1.52 | 1.39 | 1.60 |
| 59 | 5.22 | Cl 47% | 1.32 | 1.43 | 1.72 | 1.49 |
| 60 | 5.35 | Cl 58% | 2.29 | 1.60 | 2.33 | 2.07 |
| 61 | 5.40 | Cl 45% | 1.82 | 1.87 | 1.90 | 1.87 |
| 62 | 5.45 | Cl 66% | 1.53 | 1.24 | 1.59 | 1.45 |
| 63 | 5.54 | Cl 56% | 0.93 | 1.55 | 1.15 | 1.21 |
| 64 | 5.64 | Cl 65% | 1.87 | 1.56 | 1.05 | 1.49 |
| 65 | 5.75 | Cl 47% | 1.61 | 2.22 | 0.95 | 1.59 |
| 66 | 5.79 | Cl 68% | 1.48 | 1.50 | 1.53 | 1.50 |
| 67 | 5.85 | Cl 58% | 2.07 | 1.50 | 0.99 | 1.52 |
| 68 | 5.88 | Cl 69% | 1.16 | 1.46 | 1.56 | 1.39 |
| 69 | 5.89 | Cl 45% | 1.80 | 2.17 | 0.96 | 1.64 |
| 70 | 6.06 | Cl 61% | 1.43 | 0.75 | 1.16 | 1.12 |
| 71 | 6.18 | Cl 70% | 1.15 | 1.24 | 1.44 | 1.28 |
| 72 | 6.29 | Cl 71% | 1.38 | 1.47 | 2.29 | 1.71 |
| 73 | 6.31 | Cl 74% | 1.30 | 1.30 | 1.03 | 1.21 |
| 74 | 6.36 | Cl 71% | 1.27 | 1.17 | 1.08 | 1.17 |
| 75 | 6.43 | Cl 75% | 0.72 | 1.14 | 1.20 | 1.02 |
| 76 | 6.87 | Cl 78% | 0.97 | 0.67 | 0.39 | 0.68 |
| 77 | 6.95 | Cl 84% | 0.82 | 0.96 | 0.83 | 0.87 |
| 78 | 7.07 | Cl 83% | 0.77 | 1.49 | 1.00 | 1.09 |
| 79 | 7.26 | Cl 85% | 0.78 | 0.69 | 0.23 | 0.57 |
| 80 | 7.44 | Cl 85% | 0.63 | 0.78 | 0.33 | 0.58 |
| 81 | 7.49 | Cl 80% | 0.83 | 1.18 | 0.64 | 0.88 |
| 82 | 7.52 | Cl 83% | 0.55 | 1.11 | 0.91 | 0.85 |
| 83 | 7.70 | Cl 86% | 0.42 | 1.15 | 0.65 | 0.74 |
| 84 | 7.71 | Cl 80% | 0.21 | 1.07 | 0.76 | 0.68 |
| 85 | 8.03 | Cl 86% | 0.14 | 0.83 | 0.87 | 0.61 |
| 86 | 8.17 | Cl 90% | 0.47 | 0.77 | 0.86 | 0.70 |
| 87 | 8.26 | Cl 87% | 0.48 | 0.97 | 0.76 | 0.74 |
| 88 | 8.31 | Cl 78% | 0.37 | 0.89 | 0.61 | 0.62 |
| 89 | 8.54 | Cl 84% | 0.26 | 0.59 | 0.66 | 0.50 |
| 90 | 9.14 | Cl 68% | 0.16 | 0.53 | 0.18 | 0.29 |

Over the whole mesh, with the branches numbered by frequency at each wave vector:

| Branch | Range (THz) | Mean γ | Its standard deviation | Heat capacity at 300 K (k) | Mostly |
| --- | --- | --- | --- | --- | --- |
| 1 | 0.24i to 0.71 | −0.79 | 1.43 | 0.990 | Cu 51% |
| 2 | 0.10 to 0.78 | −0.57 | 0.76 | 0.996 | Cu 54% |
| 3 | 0.22 to 0.86 | −0.76 | 0.85 | 0.999 | Cu 64% |
| 4 | 0.76 to 0.93 | −0.92 | 0.81 | 0.998 | Cu 64% |
| 5 | 0.85 to 1.00 | −1.36 | 1.01 | 0.998 | Cu 61% |
| 6 | 0.89 to 1.08 | −1.22 | 0.91 | 0.998 | Cu 58% |
| 7 | 0.96 to 1.15 | −1.81 | 1.19 | 0.998 | Cu 58% |
| 8 | 1.02 to 1.18 | −1.32 | 0.97 | 0.997 | Cu 59% |
| 9 | 1.10 to 1.23 | −1.61 | 1.22 | 0.997 | Cu 61% |
| 10 | 1.16 to 1.27 | −1.09 | 0.89 | 0.997 | Cu 59% |
| 11 | 1.19 to 1.32 | −0.56 | 0.76 | 0.997 | Cu 57% |
| 12 | 1.25 to 1.37 | −0.70 | 0.61 | 0.996 | Cu 57% |
| 13 | 1.34 to 1.44 | −0.47 | 0.60 | 0.996 | Cu 56% |
| 14 | 1.39 to 1.49 | −0.42 | 0.52 | 0.996 | Cu 57% |
| 15 | 1.44 to 1.57 | −0.26 | 0.46 | 0.995 | Cu 55% |
| 16 | 1.48 to 1.61 | −0.07 | 0.36 | 0.995 | Cu 53% |
| 17 | 1.51 to 1.66 | −0.03 | 0.37 | 0.995 | Cu 52% |
| 18 | 1.59 to 1.72 | 0.08 | 0.37 | 0.994 | Cu 49% |
| 19 | 1.65 to 1.79 | 0.21 | 0.33 | 0.994 | Cu 44% |
| 20 | 1.73 to 1.84 | 0.09 | 0.31 | 0.993 | Cu 46% |
| 21 | 1.80 to 1.90 | 0.14 | 0.25 | 0.993 | Cu 47% |
| 22 | 1.84 to 1.99 | 0.22 | 0.28 | 0.992 | Cu 43% |
| 23 | 1.90 to 2.05 | 0.30 | 0.21 | 0.992 | Cu 41% |
| 24 | 2.01 to 2.13 | 0.35 | 0.21 | 0.991 | Cl 40% |
| 25 | 2.05 to 2.19 | 0.43 | 0.18 | 0.990 | Cu 42% |
| 26 | 2.15 to 2.26 | 0.57 | 0.16 | 0.990 | Cl 40% |
| 27 | 2.20 to 2.33 | 0.56 | 0.15 | 0.989 | Cu 39% |
| 28 | 2.27 to 2.41 | 0.63 | 0.14 | 0.988 | Cl 39% |
| 29 | 2.31 to 2.50 | 0.70 | 0.18 | 0.988 | Cl 41% |
| 30 | 2.40 to 2.57 | 0.75 | 0.19 | 0.987 | Cl 45% |
| 31 | 2.50 to 2.66 | 0.82 | 0.18 | 0.986 | Cl 49% |
| 32 | 2.59 to 2.72 | 0.87 | 0.19 | 0.985 | Cl 50% |
| 33 | 2.65 to 2.86 | 0.95 | 0.23 | 0.984 | Cl 57% |
| 34 | 2.71 to 2.93 | 1.04 | 0.18 | 0.983 | Cl 57% |
| 35 | 2.89 to 3.07 | 1.09 | 0.10 | 0.981 | Cl 50% |
| 36 | 3.05 to 3.28 | 1.15 | 0.15 | 0.979 | Cl 67% |
| 37 | 3.16 to 3.37 | 1.11 | 0.10 | 0.977 | Cl 70% |
| 38 | 3.31 to 3.49 | 0.95 | 0.12 | 0.976 | Cl 64% |
| 39 | 3.42 to 3.60 | 0.98 | 0.11 | 0.974 | Cl 63% |
| 40 | 3.60 to 3.74 | 1.42 | 0.21 | 0.972 | Cl 51% |
| 41 | 3.67 to 3.83 | 1.42 | 0.24 | 0.970 | Cl 50% |
| 42 | 3.77 to 3.90 | 1.61 | 0.30 | 0.969 | Cl 56% |
| 43 | 3.84 to 3.99 | 1.31 | 0.17 | 0.968 | Cl 61% |
| 44 | 4.00 to 4.19 | 1.25 | 0.10 | 0.965 | Cl 65% |
| 45 | 4.15 to 4.28 | 1.23 | 0.14 | 0.963 | Cl 53% |
| 46 | 4.25 to 4.41 | 1.10 | 0.18 | 0.961 | Cl 54% |
| 47 | 4.35 to 4.48 | 1.35 | 0.25 | 0.959 | Cl 44% |
| 48 | 4.46 to 4.57 | 1.75 | 0.24 | 0.958 | Na 44% |
| 49 | 4.53 to 4.63 | 1.64 | 0.20 | 0.956 | Cl 45% |
| 50 | 4.61 to 4.71 | 1.54 | 0.16 | 0.955 | Cl 55% |
| 51 | 4.67 to 4.80 | 1.62 | 0.20 | 0.954 | Cl 53% |
| 52 | 4.75 to 4.86 | 1.63 | 0.15 | 0.952 | Cl 56% |
| 53 | 4.83 to 4.93 | 1.61 | 0.14 | 0.951 | Cl 53% |
| 54 | 4.89 to 5.02 | 1.55 | 0.15 | 0.949 | Cl 53% |
| 55 | 4.98 to 5.09 | 1.52 | 0.12 | 0.948 | Cl 53% |
| 56 | 5.03 to 5.14 | 1.46 | 0.15 | 0.947 | Cl 52% |
| 57 | 5.10 to 5.20 | 1.48 | 0.13 | 0.945 | Cl 53% |
| 58 | 5.15 to 5.24 | 1.54 | 0.14 | 0.944 | Cl 54% |
| 59 | 5.20 to 5.33 | 1.50 | 0.16 | 0.943 | Cl 54% |
| 60 | 5.28 to 5.39 | 1.50 | 0.21 | 0.942 | Cl 54% |
| 61 | 5.33 to 5.46 | 1.57 | 0.19 | 0.940 | Cl 56% |
| 62 | 5.39 to 5.57 | 1.43 | 0.15 | 0.938 | Cl 59% |
| 63 | 5.47 to 5.63 | 1.53 | 0.14 | 0.937 | Cl 59% |
| 64 | 5.57 to 5.71 | 1.50 | 0.09 | 0.935 | Cl 54% |
| 65 | 5.65 to 5.78 | 1.54 | 0.11 | 0.933 | Cl 59% |
| 66 | 5.74 to 5.83 | 1.58 | 0.12 | 0.932 | Cl 53% |
| 67 | 5.79 to 5.91 | 1.60 | 0.10 | 0.930 | Cl 57% |
| 68 | 5.84 to 5.95 | 1.49 | 0.09 | 0.929 | Cl 59% |
| 69 | 5.90 to 6.11 | 1.29 | 0.15 | 0.926 | Cl 67% |
| 70 | 6.03 to 6.20 | 1.27 | 0.11 | 0.924 | Cl 68% |
| 71 | 6.18 to 6.30 | 1.35 | 0.13 | 0.921 | Cl 73% |
| 72 | 6.24 to 6.34 | 1.37 | 0.15 | 0.920 | Cl 72% |
| 73 | 6.30 to 6.45 | 1.32 | 0.10 | 0.918 | Cl 72% |
| 74 | 6.37 to 6.67 | 1.02 | 0.21 | 0.914 | Cl 73% |
| 75 | 6.44 to 6.78 | 0.90 | 0.16 | 0.910 | Cl 76% |
| 76 | 6.72 to 6.90 | 0.74 | 0.13 | 0.907 | Cl 79% |
| 77 | 6.84 to 7.06 | 0.89 | 0.10 | 0.903 | Cl 80% |
| 78 | 6.98 to 7.14 | 0.89 | 0.09 | 0.900 | Cl 81% |
| 79 | 7.12 to 7.36 | 0.83 | 0.11 | 0.895 | Cl 83% |
| 80 | 7.27 to 7.51 | 0.80 | 0.07 | 0.891 | Cl 85% |
| 81 | 7.50 to 7.63 | 0.73 | 0.12 | 0.886 | Cl 84% |
| 82 | 7.53 to 7.77 | 0.77 | 0.09 | 0.883 | Cl 80% |
| 83 | 7.68 to 7.92 | 0.79 | 0.08 | 0.879 | Cl 82% |
| 84 | 7.73 to 8.02 | 0.72 | 0.13 | 0.877 | Cl 85% |
| 85 | 8.02 to 8.14 | 0.74 | 0.14 | 0.872 | Cl 86% |
| 86 | 8.13 to 8.25 | 0.72 | 0.12 | 0.869 | Cl 87% |
| 87 | 8.25 to 8.42 | 0.66 | 0.07 | 0.864 | Cl 83% |
| 88 | 8.32 to 8.54 | 0.66 | 0.07 | 0.862 | Cl 79% |
| 89 | 8.48 to 8.87 | 0.36 | 0.09 | 0.856 | Cl 82% |
| 90 | 9.13 to 9.22 | 0.30 | 0.01 | 0.839 | Cl 68% |

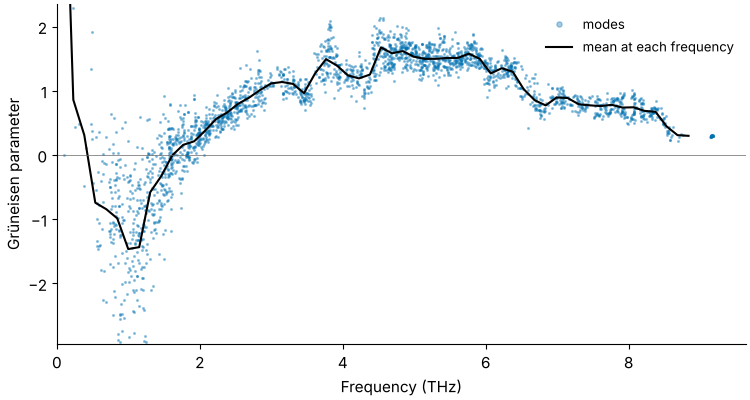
The volume Grüneisen parameters of 2,500 modes of F2 picked at random from the mesh, of which 14 lie outside the plot. A positive one softens as the crystal swells. Modes with a negative one hold 18.1% of the heat capacity at 300 K.

#### Expansion to first order

Warming at a fixed cell builds up a thermal pressure, positive in compression, whose slope with temperature is Σ c·γᵢ/V over the modes, where c is a mode's heat capacity. Letting the cell yield turns that into α = S·Σ c·γ/V. At 300 K, Cv = 2.8601 k per atom and V = 22.795 Å³ per atom, so Cv/V = 1.7324 MPa/K.

| Direction | γ, weighted by heat capacity | Thermal pressure's slope (MPa/K) | α (10⁻⁶/K) |
| --- | --- | --- | --- |
| xx | 0.470 | 0.815 | −1.51 |
| yy | 0.877 | 1.519 | 31.16 |
| zz | 0.684 | 1.186 | 21.42 |
| yz | −0.140 | −0.242 | −6.85 |
| xz | 0.165 | 0.285 | 19.83 |
| xy | 0.257 | 0.444 | 64.39 |

The first three add up to a volume coefficient of 51.1×10⁻⁶/K, and the shears are engineering strains. The tensor's principal values are −23.6, 23.6, 51.1×10⁻⁶/K. Zero-point motion alone swells the static cell by 0.77% in volume. The heat capacity at constant pressure adds T·V·α·C·α, which is 0.0532 k per atom at 300 K.

| T (K) | γ = αBV/Cv | α along a (10⁻⁶/K) | along b | along c | α volume | Volume over the static one (%) | Cp (J/(K mol of atoms)) |
| --- | --- | --- | --- | --- | --- | --- | --- |
| 30 | −0.235 | −16.49 | −15.68 | −0.91 | −4.44 | 0.759 | 5.919 |
| 40 | −0.002 | −16.82 | −15.86 | 1.05 | −0.05 | 0.757 | 8.161 |
| 50 | 0.176 | −15.64 | −14.65 | 3.38 | 5.78 | 0.760 | 10.243 |
| 75 | 0.431 | −11.38 | −10.28 | 8.72 | 20.13 | 0.793 | 14.610 |
| 100 | 0.541 | −8.03 | −6.69 | 12.41 | 30.50 | 0.857 | 17.674 |
| 125 | 0.594 | −5.84 | −4.23 | 14.79 | 37.30 | 0.942 | 19.724 |
| 150 | 0.623 | −4.42 | −2.58 | 16.35 | 41.77 | 1.041 | 21.107 |
| 200 | 0.651 | −2.80 | −0.66 | 18.12 | 46.90 | 1.265 | 22.758 |
| 250 | 0.663 | −1.98 | 0.34 | 19.04 | 49.56 | 1.506 | 23.663 |
| 300 | 0.670 | −1.51 | 0.92 | 19.57 | 51.08 | 1.758 | 24.223 |
| 350 | 0.674 | −1.22 | 1.29 | 19.90 | 52.03 | 2.016 | 24.604 |
| 400 | 0.677 | −1.03 | 1.53 | 20.11 | 52.66 | 2.278 | 24.885 |
| 450 | 0.679 | −0.89 | 1.69 | 20.26 | 53.10 | 2.543 | 25.106 |
| 500 | 0.680 | −0.80 | 1.81 | 20.37 | 53.41 | 2.809 | 25.288 |
| 600 | 0.682 | −0.67 | 1.97 | 20.52 | 53.83 | 3.345 | 25.583 |

Under 30 K the mesh is too coarse for the few modes that count. By 700 K the strain from warming has passed 1.7% in the mean or 3% in one direction, and a theory of first order gives no value.

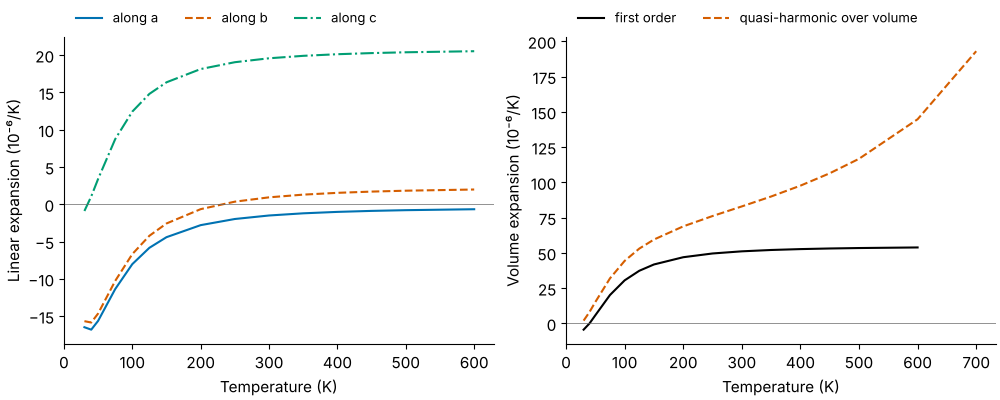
The coefficients of thermal expansion of F2, along the conventional cell's axes to first order (left) and of its volume (right). The first-order curves end before the strain from warming passes 1.7% in the mean or 3% in one direction. The quasi-harmonic curve ends where its least free energy leaves the volumes in the fit, or at 1,000 K.

#### The quasi-harmonic approximation over volume

At each of these volumes the cell's shape and the atoms were relaxed in the static potential, and the phonons were calculated again. Energies are in meV per atom, the static one being measured from the static minimum.

| Change (%) | Volume (Å³/atom) | Static energy | Static pressure (GPa) | Lowest mode (THz) | Mean (THz) | Phonons' free energy at 0 K | 300 K | 600 K | 900 K | In the fit |
| --- | --- | --- | --- | --- | --- | --- | --- | --- | --- | --- |
| −3.5 | 21.997 | 2.12 | 0.881 | 0.25i | 4.337 | 26.91 | −42.95 | −196.43 | −389.82 | no |
| −2.0 | 22.339 | 0.67 | 0.482 | 0.24i | 4.266 | 26.46 | −44.33 | −199.10 | −393.80 | yes |
| −1.0 | 22.567 | 0.17 | 0.230 | 0.25i | 4.221 | 26.18 | −44.96 | −200.30 | −395.58 | yes |
| 0.0 | 22.795 | 0.00 | 0.000 | 0.25i | 4.183 | 25.95 | −45.39 | −201.11 | −396.78 | yes |
| 1.0 | 23.023 | 0.16 | −0.221 | 0.24i | 4.142 | 25.69 | −46.05 | −202.37 | −398.65 | yes |
| 2.0 | 23.251 | 0.62 | −0.427 | 0.24i | 4.097 | 25.42 | −46.88 | −203.98 | −401.05 | yes |
| 3.5 | 23.592 | 1.84 | −0.711 | 0.24i | 4.035 | 25.03 | −48.04 | −206.22 | −404.39 | yes |
| 5.0 | 23.934 | 3.64 | −0.966 | 0.24i | 3.975 | 24.66 | −49.21 | −208.49 | −407.78 | yes |
| 7.0 | 24.390 | 6.81 | −1.262 | 0.23i | 3.904 | 24.22 | −50.54 | −211.05 | −411.60 | yes |
| 9.5 | 24.960 | 11.88 | −1.572 | 0.24i | 3.811 | 23.64 | −52.81 | −215.50 | −418.24 | yes |

Modes that are imaginary or under 0.1 THz are left out of the sums, and take their entropy with them. So the fit uses the longest run of volumes round the static one in which a real lowest mode keeps a third of its frequency, the share that is left out changes by under 0.05%, the cell relaxed, and the results lie on smooth curves.

The static energy is fitted by a third-order Birch–Murnaghan curve, which gives the calculated pressures within 0.01 GPa, and the phonons' free energy by a parabola, which misses it at 300 K by at most 0.140 meV per atom. Their sum F is least at the equilibrium volume. There B = V·∂²F/∂V², α = (∂s/∂V)/B with s the entropy, and Cp = Cv + T·V·B·α².

| T (K) | Volume (Å³/atom) | B (GPa) | α volume (10⁻⁶/K) | The same to first order | Cp (J/(K mol of atoms)) |
| --- | --- | --- | --- | --- | --- |
| 0 | 22.9790 | 22.1 | 0.0 | 0.0 | 0.000 |
| 50 | 22.9823 | 21.8 | 15.2 | 5.8 | 10.314 |
| 75 | 22.9960 | 21.5 | 31.9 | 20.1 | 14.695 |
| 100 | 23.0183 | 21.2 | 44.3 | 30.5 | 17.753 |
| 125 | 23.0465 | 20.8 | 53.0 | 37.3 | 19.793 |
| 150 | 23.0786 | 20.4 | 59.4 | 41.8 | 21.169 |
| 200 | 23.1533 | 19.7 | 68.8 | 46.9 | 22.822 |
| 250 | 23.2372 | 18.9 | 76.1 | 49.6 | 23.749 |
| 300 | 23.3296 | 18.0 | 82.9 | 51.1 | 24.354 |
| 350 | 23.4305 | 17.2 | 89.9 | 52.0 | 24.807 |
| 400 | 23.5406 | 16.2 | 97.6 | 52.7 | 25.192 |
| 450 | 23.6612 | 15.3 | 106.4 | 53.1 | 25.558 |
| 500 | 23.7929 | 14.3 | 116.7 | 53.4 | 25.939 |
| 600 | 24.1036 | 12.2 | 144.7 | 53.8 | 26.892 |
| 700 | 24.5079 | 9.7 | 192.9 | none | 28.489 |

By 800 K the least free energy has left the volumes in the fit, and no value is given.

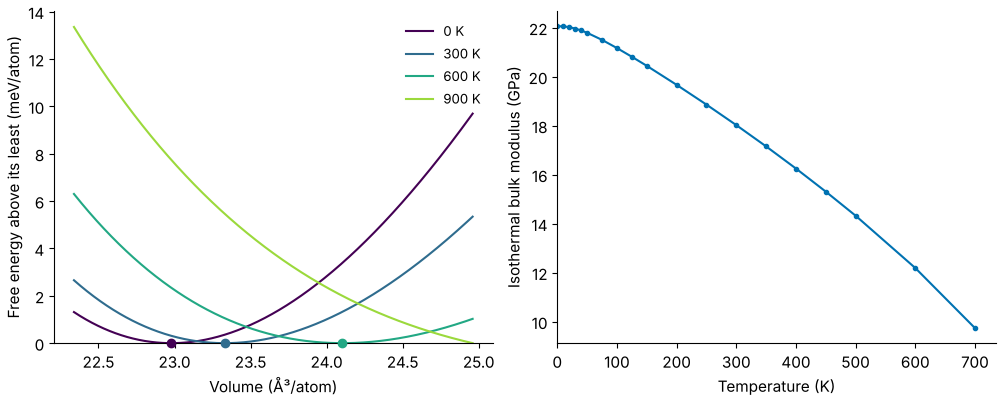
The fitted quasi-harmonic free energy of F2 against volume, each curve measured from its own lowest value, with a dot on each minimum that lies inside the range (left). The bulk modulus is the curvature at the minimum (right).

#### Error bars

The first-order calculation was repeated with a supercell of 720 atoms, a mesh of 8×6×6 and strains of ±1.0%. Its lowest mode is 0.08 THz. At 300 K the two runs give the following.

| Run | α along a (10⁻⁶/K) | along b | along c | α volume | γ = αBV/Cv | Static B (GPa) | Cp (J/(K mol of atoms)) | Entropy (J/(K mol of atoms)) |
| --- | --- | --- | --- | --- | --- | --- | --- | --- |
| Main | −1.51 | 0.92 | 19.57 | 51.08 | 0.67 | 22.73 | 24.22 | 40.74 |
| Repeated | 43.59 | 29.17 | 19.90 | 65.66 | 0.85 | 22.55 | 24.27 | 40.75 |

The fit over volume was repeated without an outer volume.

| Fit | B (GPa) | α volume (10⁻⁶/K) |
| --- | --- | --- |
| All volumes | 18.02 | 82.92 |
| Without the smallest | 18.28 | 83.03 |
| Without the largest | 18.23 | 81.80 |

| Value | Source | Arithmetic | Change |
| --- | --- | --- | --- |
| Volume expansion, first order (10⁻⁶/K) | supercell, mesh and strain | 65.66 − 51.08 | 14.58 |
| Volume expansion, first order (10⁻⁶/K) | the two theories | 82.92 − 51.08 | 31.84 |
| Volume expansion, quasi-harmonic over volume (10⁻⁶/K) | the two theories | 51.08 − 82.92 | −31.84 |
| Volume expansion, quasi-harmonic over volume (10⁻⁶/K) | the fit's range | 81.80 − 82.92 | −1.12 |
| Grüneisen parameter, αBV/Cv | supercell, mesh and strain | 0.85 − 0.67 | 0.18 |
| Grüneisen parameter, αBV/Cv | the two theories | 31.84 × 0.0131, which is BV/Cv in 10⁶ K | 0.42 |
| Cp (J/(K mol of atoms)) | supercell, mesh and strain | 24.27 − 24.22 | 0.05 |
| Cp (J/(K mol of atoms)) | the expansion's bar | 2 × 35.02/98.29 × 0.44, which is Cp − Cv; 98.29 is the sum of the principal expansions without their signs | 0.31 |
| Vibrational entropy (J/(K mol of atoms)) | supercell, mesh and strain | 40.75 − 40.74 | 0.01 |
| Static bulk modulus (GPa) | supercell, mesh and strain | 22.55 − 22.73 | −0.18 |
| Bulk modulus, quasi-harmonic over volume (GPa) | the fit's range | 18.28 − 18.02 | 0.26 |

A value's bar is the root of the sum of the squares of its changes, and at least one in the last place that is printed.

### The polymorph's values

| At 300 K | Value | Error bar | The bar covers |
| --- | --- | --- | --- |
| Volume expansion, first order (10⁻⁶/K) | 51.1 | ±35.0 | supercell, mesh and strain; the two theories |
| Volume expansion, quasi-harmonic over volume (10⁻⁶/K) | 82.9 | ±31.9 | the two theories; the fit's range |
| Grüneisen parameter, αBV/Cv | 0.67 | ±0.46 | supercell, mesh and strain; the two theories |
| Cp (J/(K mol of atoms)) | 24.22 | ±0.31 | supercell, mesh and strain; the expansion's bar |
| Vibrational entropy (J/(K mol of atoms)) | 40.74 | ±0.01 | supercell, mesh and strain |
| Static bulk modulus (GPa) | 22.7 | ±0.2 | supercell, mesh and strain |
| Bulk modulus, quasi-harmonic over volume (GPa) | 18.0 | ±0.3 | the fit's range |
| Cp (J/(g K)) | 0.511 | ±0.007 | supercell, mesh and strain; the expansion's bar |
| Debye temperature of the hot limit, from the mean square frequency (K) | 297 | not calculated | nothing |

The linear expansion of F2 at 300 K, to first order and in 10⁻⁶/K, is:

| Run | Along a | Along b | Along c | Least principal value | Middle | Greatest |
| --- | --- | --- | --- | --- | --- | --- |
| Main | −1.5 | 0.9 | 19.6 | −23.6 | 23.6 | 51.1 |
| Repeated with other settings | 43.6 | 29.2 | 19.9 | −9.6 | 29.0 | 46.2 |

As a test, six supercells were drawn from the harmonic phonons' own distribution of displacements, with zero-point motion. This is the rms force that the harmonic constants miss in them, as a share of the whole, at the first of 100, 300 and 600 K where it passes 40%. The test's supercell is smaller than the phonons', and has harmonic constants of its own. A large share need not shift an element's mean frequency much.

| T (K) | All atoms of F2 | Na | Cl | Cu | Te |
| --- | --- | --- | --- | --- | --- |
| 100 | 34% | 30% | 32% | 45% | 19% |
| 300 | 57% | 50% | 54% | 68% | 30% |

No bar covers anharmonicity beyond the quasi-harmonic level or the functional's error. The two runs' linear values differ by over half of their range, so the anisotropy isn't resolved. Even at 100 K the two routes give 30.5 and 44.3 × 10⁻⁶/K for F2, so their difference may be partly numerical. With the force constants interpolated between the supercell's own wave vectors, F2 has imaginary modes down to 0.28i THz, which are left out of any sum that meets them. At q = (0, −1/9, 1/9) in the conventional cell's reciprocal axes, interpolation gives 0.28i THz, and a supercell that holds that wave vector gives 0.25 THz. So that mode is an artefact of the interpolation. In F2 57% of the rms force at 300 K isn't harmonic, so its values at that temperature and above are rough. For Cu in F2 45% of the rms force isn't harmonic at 100 K, so that element's motion is rough from there. No separate long-range electric term is added to the phonons, so the splitting of longitudinal from transverse optical modes is missing at Γ and rough near it. Values above room temperature assume that the phase survives.

## Inelastic neutron scattering of polymorph F2

The phonons here are calculated in the learned interatomic potential that was used for the structure search.

A neutron that creates a phonon loses that phonon's energy, so the scattering at each momentum transfer Q maps the spectrum. For one mode of angular frequency ω and eigenvector e, the strength is |Σ b·exp(−Q·U·Q/2)·(Q·e)/√m|²·(n + 1)·ħ/(2ω). Σ runs over the primitive cell's N atoms, b is the natural element's coherent scattering length in pymatgen's table, U the atom's mean square displacement, m its mass and n the mode's occupation. The dynamical matrix is taken at Q with the atoms' positions in its phases, so e already holds the phase factor through which the atoms interfere. S(Q, E) is the sum of the strengths in an energy bin, averaged over the directions of Q, and divided by N and by the bin's width. Modes under 0.1 THz are left out.

Polymorph F2's values are those of ordering F2-1 (P1, 30 atoms) alone. It stands for 100% of the weight at 300 K, which is its own and that of any other orderings that weren't calculated and are assigned to it. It is periodic, so disorder among the sites isn't included.

### Polymorph F2

The phonons are the learned potential's, from a supercell of 1800 atoms. In each of 40 shells of Q, 0.25 1/Å thick, 100 vectors were drawn at random. The table gives S(Q, E) in thousandths of fm² per meV and atom, averaged over ranges of Q in 1/Å. Empty rows are skipped. Below the optical modes the scattering comes from few of the vectors, and is the least sure. Warming fills the low modes, but its thermal factor also weakens every one-phonon line, so the warm spectrum can lie under the cold one at high energies.

| Energy (meV) | 20 K, Q 0 to 2 | 20 K, Q 2 to 4 | 20 K, Q 4 to 6 | 20 K, Q 6 to 8 | 20 K, Q 8 to 10 | 300 K, Q 2 to 10 |
| --- | --- | --- | --- | --- | --- | --- |
| 0.0 to 1.0 | 3.1 | 50.7 | 203.0 | 165.7 | 145.7 | 606.7 |
| 1.0 to 2.0 | 7.8 | 76.3 | 228.2 | 354.8 | 559.9 | 803.5 |
| 2.0 to 3.0 | 19.0 | 236.0 | 464.4 | 777.0 | 1131.0 | 1242.1 |
| 3.0 to 4.0 | 24.2 | 354.3 | 750.8 | 1242.0 | 1830.7 | 1471.0 |
| 4.0 to 5.0 | 22.8 | 302.9 | 619.1 | 1088.8 | 1608.1 | 1139.7 |
| 5.0 to 5.9 | 16.7 | 260.6 | 541.9 | 920.3 | 1330.3 | 886.2 |
| 5.9 to 6.9 | 15.4 | 229.6 | 500.7 | 860.7 | 1218.3 | 749.0 |
| 6.9 to 7.9 | 11.4 | 161.1 | 371.3 | 594.0 | 882.1 | 496.2 |
| 7.9 to 8.9 | 10.1 | 134.8 | 319.1 | 582.7 | 764.3 | 414.5 |
| 8.9 to 9.9 | 8.5 | 112.7 | 268.7 | 452.1 | 652.3 | 331.4 |
| 9.9 to 10.9 | 9.8 | 104.8 | 245.3 | 433.2 | 597.9 | 275.8 |
| 10.9 to 11.9 | 9.7 | 80.9 | 209.4 | 320.3 | 470.0 | 207.3 |
| 11.9 to 12.9 | 4.0 | 42.0 | 92.6 | 164.1 | 230.5 | 99.2 |
| 12.9 to 13.9 | 7.5 | 59.3 | 142.0 | 240.2 | 346.1 | 130.4 |
| 13.9 to 14.9 | 7.0 | 56.9 | 134.5 | 238.1 | 334.7 | 123.6 |
| 14.9 to 15.9 | 8.7 | 59.5 | 145.7 | 262.6 | 355.2 | 115.1 |
| 15.9 to 16.9 | 6.0 | 38.5 | 92.6 | 169.0 | 239.8 | 73.6 |
| 16.9 to 17.8 | 6.7 | 43.3 | 111.1 | 191.1 | 252.6 | 86.2 |
| 17.8 to 18.8 | 6.8 | 45.8 | 116.1 | 195.7 | 273.8 | 88.0 |
| 18.8 to 19.8 | 9.3 | 54.4 | 134.4 | 239.0 | 332.4 | 103.7 |
| 19.8 to 20.8 | 10.6 | 57.0 | 153.0 | 248.9 | 367.5 | 107.3 |
| 20.8 to 21.8 | 11.7 | 59.9 | 156.9 | 282.7 | 389.3 | 113.3 |
| 21.8 to 22.8 | 10.3 | 53.4 | 138.6 | 240.8 | 319.5 | 92.2 |
| 22.8 to 23.8 | 8.5 | 44.3 | 118.9 | 203.9 | 289.9 | 77.3 |
| 23.8 to 24.8 | 9.5 | 45.2 | 119.5 | 214.8 | 286.3 | 78.9 |
| 24.8 to 25.8 | 7.3 | 33.7 | 92.9 | 160.9 | 222.7 | 60.5 |
| 25.8 to 26.8 | 9.1 | 41.8 | 118.5 | 214.1 | 301.5 | 81.7 |
| 26.8 to 27.8 | 5.0 | 22.7 | 60.8 | 102.1 | 148.8 | 37.0 |
| 27.8 to 28.8 | 5.1 | 24.6 | 68.0 | 108.0 | 164.3 | 40.3 |
| 28.8 to 29.7 | 5.3 | 26.9 | 70.2 | 129.4 | 168.7 | 44.5 |
| 29.7 to 30.7 | 4.5 | 22.1 | 65.1 | 112.6 | 152.2 | 37.3 |
| 30.7 to 31.7 | 4.4 | 24.0 | 65.5 | 113.9 | 165.1 | 39.0 |
| 31.7 to 32.7 | 5.3 | 25.8 | 75.6 | 131.9 | 181.2 | 44.2 |
| 32.7 to 33.7 | 4.6 | 23.6 | 59.3 | 110.6 | 160.5 | 38.5 |
| 33.7 to 34.7 | 6.1 | 28.3 | 82.3 | 141.2 | 195.2 | 45.2 |
| 34.7 to 35.7 | 3.3 | 15.6 | 45.0 | 70.2 | 110.6 | 24.1 |
| 35.7 to 36.7 | 0.6 | 3.6 | 7.9 | 16.6 | 25.0 | 5.4 |
| 36.7 to 37.7 | 0.0 | 0.0 | 0.0 | 0.0 | 0.0 | 0.0 |
| 37.7 to 38.7 | 2.8 | 10.1 | 30.2 | 50.7 | 65.8 | 13.5 |

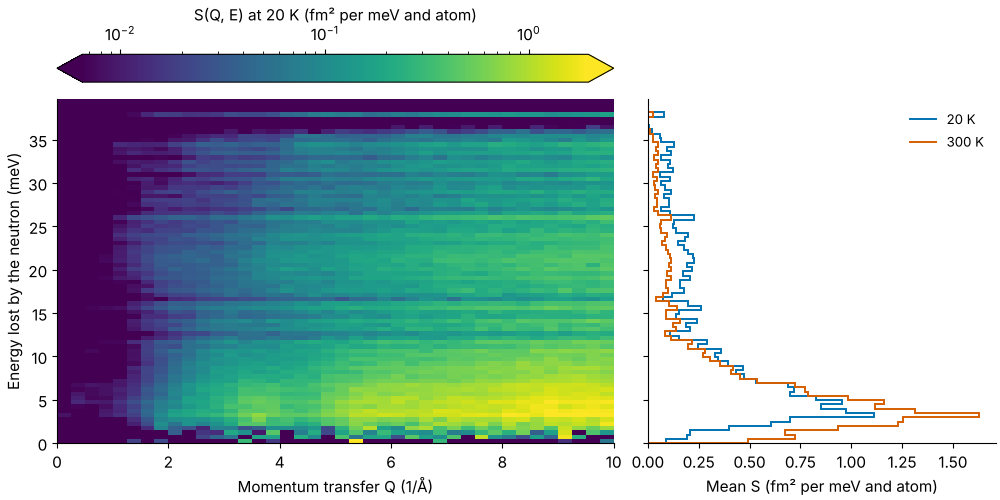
The coherent one-phonon scattering by a powder of F2 at 20 K (left, on a logarithmic scale), and its mean over Q from 2 to 10 1/Å at two temperatures (right). The speckle comes from sampling 100 vectors in each shell of Q.

These are the peaks of the mean spectrum at 20 K. A peak is a bin, 0.50 meV wide, that stands over three combined standard errors above the dip between it and any higher one. The search starts after the first bin that lies wholly above 0.1 THz, and at most the ten highest are listed.

| Energy (meV) | THz | S (fm² per meV and atom) | Standard error of S over ten batches of directions |
| --- | --- | --- | --- |
| 3.2 | 0.78 | 1.1136 | ±0.0230 |
| 4.7 | 1.14 | 0.9561 | ±0.0162 |
| 8.7 | 2.10 | 0.4673 | ±0.0083 |
| 10.7 | 2.58 | 0.3586 | ±0.0047 |
| 11.7 | 2.82 | 0.2916 | ±0.0070 |
| 14.1 | 3.42 | 0.2424 | ±0.0045 |
| 15.6 | 3.78 | 0.2605 | ±0.0046 |
| 20.1 | 4.85 | 0.2191 | ±0.0026 |
| 21.1 | 5.09 | 0.2247 | ±0.0055 |
| 26.0 | 6.29 | 0.2270 | ±0.0028 |

### Limits

As a test, six supercells were drawn from the harmonic phonons' own distribution of displacements, with zero-point motion. This is the rms force that the harmonic constants miss in them, as a share of the whole, at the first of 100, 300 and 600 K where it passes 40%. The test's supercell is smaller than the phonons', and has harmonic constants of its own. A large share need not shift an element's mean frequency much.

| T (K) | All atoms of F2 | Na | Cl | Cu | Te |
| --- | --- | --- | --- | --- | --- |
| 100 | 34% | 30% | 32% | 45% | 19% |
| 300 | 57% | 50% | 54% | 68% | 30% |

The bars cover the sampling alone. Incoherent scattering, absorption, scattering by several phonons and the modes' widths are left out, as is which Q and E an instrument can reach. With the force constants interpolated between the supercell's own wave vectors, F2 has imaginary modes down to 0.28i THz, which are left out of any sum that meets them. At q = (0, −1/9, 1/9) in the conventional cell's reciprocal axes, interpolation gives 0.28i THz, and a supercell that holds that wave vector gives 0.25 THz. So that mode is an artefact of the interpolation. In F2 57% of the rms force at 300 K isn't harmonic, so its values at that temperature and above are rough. For Cu in F2 45% of the rms force isn't harmonic at 100 K, so that element's motion is rough from there. No separate long-range electric term is added to the phonons, so the splitting of longitudinal from transverse optical modes is missing at Γ and rough near it.

## Powder patterns and thermal motion of polymorph F2

DFT here is VASP in r²SCAN+rVV10.

The phonons here are calculated in the learned interatomic potential that was used for the structure search.

A powder pattern is how a laboratory would recognise the phase. The lines' places follow from the cell by Bragg's law, λ = 2d sin θ, and their strengths from the structure factor F = Σ f·exp(−2π² g·U·g)·exp(2πi g·r), summed over the atoms. Here g is the reciprocal vector of length 1/d, r an atom's place, U its tensor of mean square displacements, and f its scattering strength. For X-rays f starts at the atomic number and falls with sin θ/λ, and for neutrons it's a fixed length, which doesn't grow with the atomic number. Both come from standard tables for neutral, natural atoms. The wavelength is set to λ = 1.5406 Å (copper Kα₁) throughout.

Polymorph F2's values are those of ordering F2-1 (P1, 30 atoms) alone. It stands for 100% of the weight at 300 K, which is its own and that of any other orderings that weren't calculated and are assigned to it. It is periodic, so disorder among the sites isn't included.

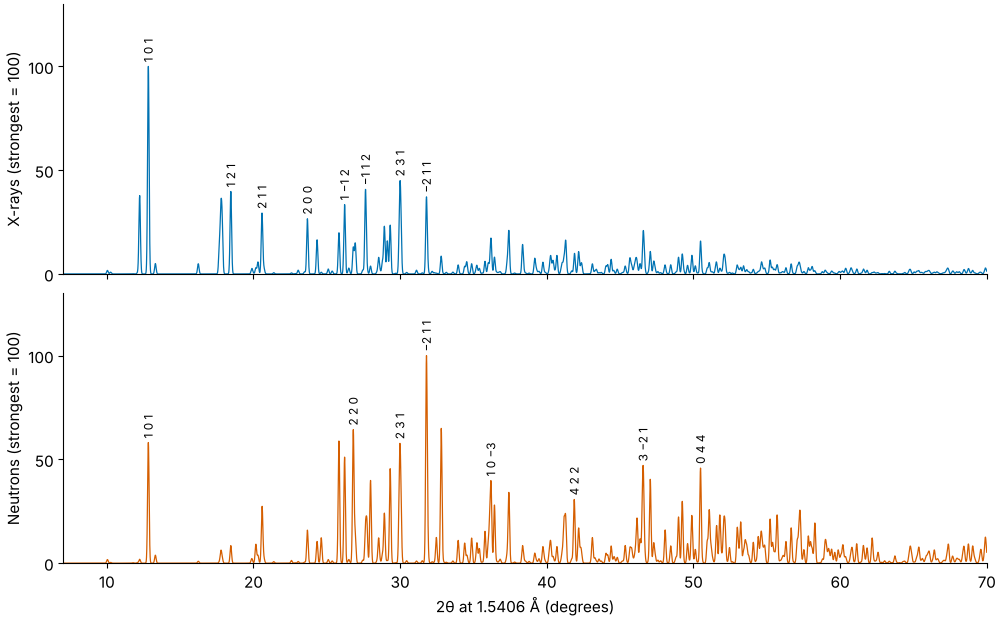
The calculated powder pattern of F2, for X-rays (top) and neutrons (bottom). Lines are given a full width of 0.12°, and some strong peaks are labelled, in the conventional cell of F2, by the reflection that adds the most at their top.

### Polymorph F2

DFT's static cell, in P1, has a = 8.634, b = 9.761 and c = 10.046 Å, with α = 66.3°, β = 64.7° and γ = 65.3°. The thermal strain comes from the learned potential's phonons in twelve strained cells. To first order it is the elastic compliance times Σ E·γ/V, where E is a mode's energy with its zero-point part, γ its Grüneisen tensor and V the volume. At 300 K that gives 0.02%, 0.11% and 0.66% along a, b and c. The cell then has a = 8.637, b = 9.772 and c = 10.113 Å, with α = 66.6°, β = 64.8° and γ = 66.5°, which is 1.8% larger in volume. The fractional coordinates are left as DFT's.

#### Thermal motion

An atom of mass m has U = Σ E·e·e*/(m·ω²), averaged over the mesh's wave vectors and summed over the branches, where E is a mode's energy with its zero-point part and e the atom's part of its eigenvector. These come from the learned potential's harmonic phonons, on a mesh of 10×8×8. A finite mesh misses a little of the longest waves' motion. At 300 K the distinct sites have the following, in Å², with B = 8π²U for the mean.

| Element and Wyckoff letter | x | y | z | Least U | Middle | Greatest | Mean U | B |
| --- | --- | --- | --- | --- | --- | --- | --- | --- |
| Na a | 0.6748 | 0.4515 | 0.5696 | 0.0264 | 0.0318 | 0.0464 | 0.0349 | 2.75 |
| Na a | 0.6242 | 0.9822 | 0.5992 | 0.0270 | 0.0372 | 0.0765 | 0.0469 | 3.70 |
| Na a | 0.1592 | 0.9723 | 0.0540 | 0.0264 | 0.0337 | 0.0488 | 0.0363 | 2.87 |
| Na a | 0.0862 | 0.4871 | 0.1086 | 0.0293 | 0.0316 | 0.0795 | 0.0468 | 3.69 |
| Cl a | 0.6605 | 0.6140 | 0.2696 | 0.0204 | 0.0263 | 0.0665 | 0.0377 | 2.98 |
| Cl a | 0.7961 | 0.1204 | 0.1985 | 0.0218 | 0.0317 | 0.0400 | 0.0311 | 2.46 |
| Cl a | 0.9566 | 0.9938 | 0.5680 | 0.0286 | 0.0317 | 0.0490 | 0.0364 | 2.88 |
| Cl a | 0.5278 | 0.8893 | 0.9122 | 0.0203 | 0.0312 | 0.0491 | 0.0336 | 2.65 |
| Cl a | 0.1710 | 0.7351 | 0.3209 | 0.0234 | 0.0368 | 0.0504 | 0.0369 | 2.91 |
| Cl a | 0.0017 | 0.8124 | 0.9922 | 0.0223 | 0.0245 | 0.0326 | 0.0265 | 2.09 |
| Cl a | 0.9113 | 0.4625 | 0.9460 | 0.0204 | 0.0269 | 0.0360 | 0.0278 | 2.19 |
| Cl a | 0.7468 | 0.6660 | 0.6309 | 0.0186 | 0.0247 | 0.0315 | 0.0249 | 1.97 |
| Cl a | 0.1480 | 0.1274 | 0.7597 | 0.0197 | 0.0321 | 0.0526 | 0.0348 | 2.74 |
| Cl a | 0.3179 | 0.6158 | 0.7005 | 0.0266 | 0.0320 | 0.0524 | 0.0370 | 2.92 |
| Cl a | 0.4271 | 0.4968 | 0.0583 | 0.0259 | 0.0283 | 0.0647 | 0.0396 | 3.13 |
| Cl a | 0.0341 | 0.3864 | 0.4141 | 0.0215 | 0.0305 | 0.0452 | 0.0324 | 2.56 |
| Cl a | 0.6758 | 0.2228 | 0.8477 | 0.0216 | 0.0313 | 0.0358 | 0.0296 | 2.33 |
| Cl a | 0.5117 | 0.2998 | 0.5061 | 0.0221 | 0.0239 | 0.0437 | 0.0299 | 2.36 |
| Cl a | 0.4183 | 0.9733 | 0.4528 | 0.0209 | 0.0247 | 0.0486 | 0.0314 | 2.48 |
| Cl a | 0.2359 | 0.1665 | 0.1337 | 0.0198 | 0.0235 | 0.0331 | 0.0255 | 2.01 |
| Cu a | 0.7231 | 0.3227 | 0.9949 | 0.0351 | 0.0462 | 0.0849 | 0.0554 | 4.37 |
| Cu a | 0.6431 | 0.6334 | 0.8941 | 0.0323 | 0.0361 | 0.1161 | 0.0615 | 4.86 |
| Cu a | 0.0504 | 0.5399 | 0.5379 | 0.0193 | 0.0311 | 0.0337 | 0.0280 | 2.21 |
| Cu a | 0.9334 | 0.0119 | 0.7936 | 0.0309 | 0.0548 | 0.1030 | 0.0629 | 4.96 |
| Cu a | 0.1653 | 0.7564 | 0.5371 | 0.0473 | 0.0558 | 0.0885 | 0.0639 | 5.04 |
| Cu a | 0.1656 | 0.1336 | 0.3913 | 0.0321 | 0.0362 | 0.0986 | 0.0556 | 4.39 |
| Cu a | 0.5373 | 0.0349 | 0.0465 | 0.0188 | 0.0305 | 0.0330 | 0.0274 | 2.17 |
| Cu a | 0.4660 | 0.6033 | 0.1928 | 0.0309 | 0.0584 | 0.0699 | 0.0531 | 4.19 |
| Te a | 0.2192 | 0.3757 | 0.7160 | 0.0155 | 0.0206 | 0.0232 | 0.0198 | 1.56 |
| Te a | 0.6972 | 0.8876 | 0.2321 | 0.0145 | 0.0212 | 0.0241 | 0.0200 | 1.58 |

| T (K) | Mean U of Na | Mean U of Cl | Mean U of Cu | Mean U of Te |
| --- | --- | --- | --- | --- |
| 0 | 0.0067 | 0.0043 | 0.0046 | 0.0019 |
| 100 | 0.0152 | 0.0116 | 0.0175 | 0.0069 |
| 200 | 0.0279 | 0.0218 | 0.0342 | 0.0133 |
| 300 | 0.0412 | 0.0322 | 0.0510 | 0.0199 |
| 400 | 0.0546 | 0.0427 | 0.0678 | 0.0264 |
| 600 | 0.0815 | 0.0638 | 0.1016 | 0.0396 |
| 900 | 0.1221 | 0.0956 | 0.1524 | 0.0593 |

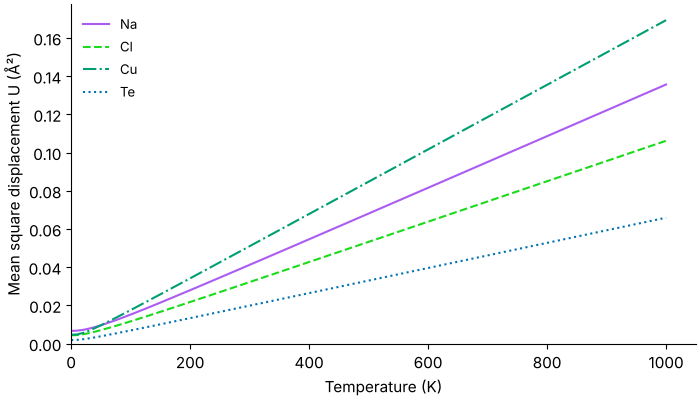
The harmonic mean square displacement along one direction in F2, averaged over directions and over each element's atoms. What remains at 0 K is zero-point motion.

#### The strongest X-ray line, worked through

For 1 0 1, d = 6.8940 Å, so 2θ = 12.83° and sin θ/λ = 0.0725 per Å. Each element's sum is over its atoms in the calculated cell of 30, and holds their phases and thermal factors.

| Element | f (electrons) | Sum, real part | Imaginary part |
| --- | --- | --- | --- |
| Na | 10.22 | 0.759 | 3.844 |
| Cl | 16.01 | −0.199 | −0.364 |
| Cu | 27.92 | −4.717 | −5.281 |
| Te | 49.82 | 1.810 | −0.820 |

Adding f times each sum gives |F| = 159.2 electrons. The line's strength is |F|² times the number of equivalent reflections, 2, times the Lorentz and polarisation factor (1 + cos²2θ)/(sin²θ·cos θ) = 157.2. Neutrons have the same form without the factor 1 + cos²2θ.

#### Lines

From 2θ = 3.1° to 70°, 295 distinct reflections reach 1% of the strongest for X-rays or for neutrons. These are the 150 strongest. Reflections that overlap are listed apart.

| h k l | d (Å) | 2θ (°) | Equivalents | X-ray F (electrons) | X-ray strength (strongest = 100) | Neutron F (fm) | Neutron strength (strongest = 100) |
| --- | --- | --- | --- | --- | --- | --- | --- |
| 0 1 1 | 7.2261 | 12.24 | 2 | 93.3 | 37.8 | 7.4 | 2.0 |
| 1 0 1 | 6.8940 | 12.83 | 2 | 159.2 | 100.0 | 43.1 | 62.5 |
| 1 1 0 | 6.6468 | 13.31 | 2 | 36.9 | 5.0 | 11.5 | 4.1 |
| 0 1 −1 | 5.4551 | 16.24 | 2 | 44.9 | 4.9 | 6.8 | 1.0 |
| 1 −1 0 | 5.0146 | 17.67 | 2 | 78.6 | 12.7 | 5.8 | 0.6 |
| 1 0 −1 | 4.9851 | 17.78 | 2 | 116.2 | 27.4 | 18.3 | 5.9 |
| 1 1 2 | 4.9620 | 17.86 | 2 | 106.4 | 22.7 | 11.9 | 2.5 |
| 1 2 1 | 4.8039 | 18.45 | 2 | 145.4 | 39.7 | 23.5 | 9.1 |
| 0 0 2 | 4.4009 | 20.16 | 2 | 43.0 | 2.9 | 26.5 | 9.7 |
| 1 1 −1 | 4.3698 | 20.31 | 2 | 60.3 | 5.6 | 16.2 | 3.6 |
| 2 1 1 | 4.3134 | 20.57 | 2 | 121.3 | 22.1 | 32.5 | 14.1 |
| 0 2 0 | 4.3082 | 20.60 | 2 | 72.6 | 7.9 | 34.9 | 16.2 |
| 2 0 0 | 3.7549 | 23.68 | 2 | 154.1 | 26.6 | 41.1 | 17.1 |
| 2 2 2 | 3.6547 | 24.33 | 2 | 124.7 | 16.4 | 34.2 | 11.3 |
| 0 2 2 | 3.6131 | 24.62 | 2 | 28.4 | 0.8 | 37.4 | 13.2 |
| 2 0 2 | 3.4470 | 25.83 | 2 | 145.9 | 19.9 | 85.9 | 63.3 |
| 1 −1 2 | 3.3970 | 26.21 | 2 | 192.4 | 33.5 | 81.2 | 55.0 |
| 2 2 0 | 3.3234 | 26.80 | 2 | 120.7 | 12.6 | 92.7 | 68.7 |
| 1 2 −1 | 3.3070 | 26.94 | 2 | 130.7 | 14.6 | 43.8 | 15.2 |
| −1 1 2 | 3.2251 | 27.64 | 2 | 223.2 | 40.3 | 48.8 | 18.0 |
| −1 2 1 | 3.2142 | 27.73 | 2 | 58.7 | 2.8 | 51.4 | 19.8 |
| 1 2 3 | 3.1864 | 27.98 | 2 | 69.4 | 3.8 | 76.3 | 42.8 |
| 1 3 2 | 3.1260 | 28.53 | 2 | 94.1 | 6.7 | 38.6 | 10.6 |
| 2 1 3 | 3.0985 | 28.79 | 2 | 87.4 | 5.7 | 24.1 | 4.1 |
| 1 0 3 | 3.0845 | 28.92 | 2 | 176.0 | 22.7 | 61.0 | 25.7 |
| 1 −2 1 | 3.0642 | 29.12 | 2 | 111.8 | 9.0 | 8.3 | 0.5 |
| 2 1 −1 | 3.0629 | 29.13 | 2 | 98.1 | 7.0 | 10.9 | 0.8 |
| 1 1 −2 | 3.0440 | 29.32 | 2 | 59.7 | 2.5 | 44.7 | 13.5 |
| 0 1 3 | 3.0434 | 29.32 | 2 | 171.6 | 21.0 | 72.6 | 35.5 |
| 0 3 1 | 2.9820 | 29.94 | 2 | 122.7 | 10.3 | 62.0 | 24.9 |
| 2 3 1 | 2.9777 | 29.99 | 2 | 203.5 | 28.1 | 71.7 | 33.2 |
| 1 3 0 | 2.9714 | 30.05 | 2 | 174.9 | 20.7 | 64.4 | 26.7 |
| −2 1 1 | 2.8126 | 31.79 | 2 | 240.2 | 34.6 | 131.4 | 100.0 |
| 3 1 2 | 2.8067 | 31.86 | 2 | 87.9 | 4.6 | 53.5 | 16.5 |
| 3 2 1 | 2.7553 | 32.47 | 2 | 27.0 | 0.4 | 48.9 | 13.3 |
| 2 3 3 | 2.7288 | 32.79 | 2 | 108.7 | 6.6 | 74.8 | 30.6 |
| 0 2 −2 | 2.7275 | 32.81 | 2 | 60.3 | 2.0 | 85.7 | 40.1 |
| 3 0 1 | 2.6380 | 33.96 | 2 | 91.4 | 4.3 | 48.0 | 11.8 |
| 3 1 0 | 2.6050 | 34.40 | 2 | 83.9 | 3.6 | 45.5 | 10.3 |
| 3 2 3 | 2.5951 | 34.53 | 2 | 100.0 | 5.0 | 21.6 | 2.3 |
| 0 1 −3 | 2.5707 | 34.87 | 2 | 100.2 | 4.9 | 51.6 | 13.0 |
| 3 3 2 | 2.5450 | 35.24 | 2 | 75.9 | 2.8 | 43.4 | 9.0 |
| 0 3 −1 | 2.5334 | 35.40 | 2 | 72.3 | 2.5 | 37.3 | 6.6 |
| 2 −2 0 | 2.5073 | 35.78 | 2 | 114.4 | 6.1 | 59.1 | 16.2 |
| 2 0 −2 | 2.4926 | 36.00 | 2 | 104.7 | 5.0 | 45.1 | 9.4 |
| 1 1 4 | 2.4856 | 36.11 | 2 | 67.6 | 2.1 | 62.9 | 18.1 |
| 2 2 4 | 2.4810 | 36.18 | 2 | 106.5 | 5.1 | 41.6 | 7.9 |
| 1 0 −3 | 2.4792 | 36.20 | 2 | 160.6 | 11.6 | 82.4 | 30.9 |
| 1 −3 0 | 2.4644 | 36.43 | 2 | 131.1 | 7.7 | 80.7 | 29.3 |
| 0 3 3 | 2.4087 | 37.30 | 2 | 113.0 | 5.4 | 29.3 | 3.7 |
| 2 4 2 | 2.4019 | 37.41 | 2 | 217.1 | 19.8 | 88.3 | 33.4 |
| 2 −1 3 | 2.3454 | 38.35 | 2 | 188.0 | 14.1 | 46.6 | 8.9 |
| 3 0 3 | 2.2980 | 39.17 | 2 | 126.1 | 6.0 | 29.2 | 3.4 |
| 1 3 4 | 2.2665 | 39.74 | 2 | 107.9 | 4.3 | 36.9 | 5.2 |
| 3 −1 0 | 2.2431 | 40.17 | 2 | 63.8 | 1.5 | 36.4 | 5.0 |
| 1 4 3 | 2.2381 | 40.26 | 2 | 149.7 | 8.0 | 50.6 | 9.6 |
| 3 3 0 | 2.2156 | 40.69 | 2 | 159.0 | 8.8 | 48.1 | 8.5 |
| 3 −1 2 | 2.1966 | 41.06 | 2 | 111.8 | 4.3 | 36.9 | 4.9 |
| 3 3 4 | 2.1909 | 41.17 | 2 | 133.1 | 6.0 | 73.9 | 19.7 |
| 0 4 2 | 2.1857 | 41.27 | 2 | 137.9 | 6.4 | 56.1 | 11.3 |
| 2 2 −2 | 2.1849 | 41.29 | 2 | 141.8 | 6.8 | 55.3 | 11.0 |
| 4 2 2 | 2.1567 | 41.85 | 2 | 61.2 | 1.2 | 74.0 | 19.2 |
| 3 4 3 | 2.1548 | 41.89 | 2 | 151.7 | 7.5 | 65.9 | 15.2 |
| 2 4 0 | 2.1422 | 42.15 | 2 | 120.5 | 4.7 | 45.0 | 7.0 |
| 3 2 −1 | 2.1407 | 42.18 | 2 | 142.7 | 6.6 | 58.8 | 11.9 |
| 1 −2 3 | 2.1345 | 42.31 | 2 | 89.0 | 2.5 | 43.5 | 6.5 |
| 1 3 −2 | 2.0968 | 43.11 | 2 | 115.0 | 4.1 | 60.7 | 12.3 |
| 1 −1 4 | 2.0550 | 44.03 | 2 | 111.8 | 3.7 | 39.2 | 4.9 |
| 1 −3 2 | 2.0393 | 44.39 | 2 | 156.6 | 7.0 | 52.9 | 8.8 |
| 1 4 −1 | 1.9984 | 45.34 | 2 | 114.4 | 3.6 | 53.2 | 8.6 |
| −2 1 3 | 1.9857 | 45.65 | 2 | 132.3 | 4.7 | 36.7 | 4.1 |
| 4 3 1 | 1.9804 | 45.78 | 2 | 116.9 | 3.7 | 46.6 | 6.5 |
| 2 1 5 | 1.9694 | 46.05 | 2 | 129.0 | 4.4 | 41.2 | 5.0 |
| 2 −3 1 | 1.9652 | 46.16 | 2 | 56.0 | 0.8 | 73.0 | 15.7 |
| −1 4 1 | 1.9570 | 46.36 | 2 | 121.2 | 3.8 | 61.2 | 11.0 |
| 2 1 −3 | 1.9510 | 46.51 | 2 | 59.0 | 0.9 | 81.3 | 19.3 |
| 3 −2 1 | 1.9484 | 46.58 | 2 | 265.6 | 18.2 | 115.3 | 38.7 |
| 4 2 4 | 1.9456 | 46.65 | 2 | 138.2 | 4.9 | 47.3 | 6.5 |
| 3 2 5 | 1.9298 | 47.05 | 2 | 192.2 | 9.3 | 119.1 | 40.6 |
| 3 1 −2 | 1.9208 | 47.28 | 2 | 148.3 | 5.5 | 59.3 | 10.0 |
| 2 5 1 | 1.8912 | 48.07 | 2 | 114.1 | 3.1 | 75.1 | 15.5 |
| 4 0 0 | 1.8774 | 48.45 | 2 | 136.8 | 4.4 | 57.1 | 8.9 |
| 3 5 2 | 1.8582 | 48.98 | 2 | 180.6 | 7.5 | 91.0 | 22.1 |
| 1 0 5 | 1.8492 | 49.24 | 2 | 201.2 | 9.2 | 109.8 | 31.9 |
| 1 1 −4 | 1.8366 | 49.60 | 2 | 135.6 | 4.1 | 61.8 | 10.0 |
| 4 4 4 | 1.8273 | 49.86 | 2 | 98.9 | 2.2 | 61.7 | 9.9 |
| 1 −4 1 | 1.8266 | 49.89 | 2 | 123.3 | 3.3 | 61.4 | 9.8 |
| 0 1 5 | 1.8256 | 49.91 | 2 | 124.6 | 3.4 | 43.4 | 4.9 |
| 0 3 −3 | 1.8184 | 50.13 | 2 | 129.8 | 3.7 | 50.5 | 6.6 |
| 0 4 4 | 1.8065 | 50.48 | 2 | 232.2 | 11.6 | 128.4 | 41.9 |
| 3 4 5 | 1.8063 | 50.48 | 2 | 139.1 | 4.1 | 53.3 | 7.2 |
| 1 5 0 | 1.7913 | 50.94 | 2 | 114.5 | 2.8 | 66.3 | 11.0 |
| 4 −1 1 | 1.7869 | 51.07 | 2 | 160.6 | 5.4 | 100.9 | 25.4 |
| 3 5 4 | 1.7828 | 51.20 | 2 | 25.8 | 0.1 | 52.9 | 6.9 |
| 3 −1 4 | 1.7705 | 51.58 | 2 | 146.5 | 4.4 | 87.3 | 18.7 |
| 4 1 −1 | 1.7638 | 51.79 | 2 | 103.0 | 2.1 | 98.2 | 23.5 |
| 4 3 5 | 1.7556 | 52.05 | 2 | 162.6 | 5.3 | 72.8 | 12.8 |
| 0 4 −2 | 1.7542 | 52.09 | 2 | 136.1 | 3.7 | 62.3 | 9.4 |
| −1 4 3 | 1.7521 | 52.16 | 2 | 166.1 | 5.5 | 80.0 | 15.4 |
| 1 4 5 | 1.7430 | 52.45 | 2 | 63.0 | 0.8 | 58.0 | 8.0 |
| 1 5 4 | 1.7271 | 52.97 | 2 | 136.4 | 3.6 | 62.7 | 9.2 |
| 0 3 5 | 1.7264 | 53.00 | 2 | 52.5 | 0.5 | 62.3 | 9.1 |
| 3 −2 3 | 1.7200 | 53.21 | 2 | 74.6 | 1.1 | 77.0 | 13.8 |
| 3 0 5 | 1.7193 | 53.24 | 2 | 100.7 | 1.9 | 55.1 | 7.1 |
| 5 2 3 | 1.7141 | 53.41 | 2 | 143.4 | 3.9 | 49.4 | 5.7 |
| 4 5 3 | 1.7107 | 53.52 | 2 | 56.8 | 0.6 | 68.2 | 10.7 |
| 3 4 −1 | 1.7077 | 53.63 | 2 | 85.1 | 1.4 | 52.0 | 6.2 |
| 5 3 2 | 1.6944 | 54.08 | 2 | 108.8 | 2.2 | 68.2 | 10.6 |
| −2 3 3 | 1.6848 | 54.41 | 2 | 65.3 | 0.8 | 76.6 | 13.2 |
| 2 0 −4 | 1.6801 | 54.58 | 2 | 46.4 | 0.4 | 52.3 | 6.1 |
| 2 −4 0 | 1.6784 | 54.64 | 2 | 134.9 | 3.3 | 63.3 | 8.9 |
| 3 3 −2 | 1.6753 | 54.75 | 2 | 93.6 | 1.6 | 50.1 | 5.6 |
| 4 1 5 | 1.6725 | 54.85 | 2 | 89.0 | 1.4 | 49.9 | 5.5 |
| 5 2 1 | 1.6621 | 55.22 | 2 | 147.4 | 3.8 | 83.7 | 15.4 |
| 4 4 0 | 1.6617 | 55.23 | 2 | 111.7 | 2.2 | 51.9 | 5.9 |
| 5 3 4 | 1.6578 | 55.37 | 2 | 124.7 | 2.7 | 54.3 | 6.4 |
| 2 −3 3 | 1.6503 | 55.65 | 2 | 94.1 | 1.5 | 52.7 | 6.0 |
| 3 5 0 | 1.6488 | 55.70 | 2 | 29.5 | 0.1 | 67.6 | 9.9 |
| 2 5 5 | 1.6484 | 55.72 | 2 | 143.3 | 3.5 | 74.2 | 11.9 |
| 4 3 −1 | 1.6327 | 56.30 | 2 | 127.9 | 2.7 | 70.6 | 10.6 |
| 2 3 −3 | 1.6232 | 56.66 | 2 | 144.0 | 3.4 | 83.6 | 14.7 |
| −2 2 4 | 1.6125 | 57.07 | 2 | 140.0 | 3.2 | 70.8 | 10.4 |
| 0 5 −1 | 1.6100 | 57.17 | 2 | 124.7 | 2.5 | 53.4 | 5.9 |
| 1 1 6 | 1.6088 | 57.22 | 2 | 131.4 | 2.8 | 71.7 | 10.7 |
| −1 2 5 | 1.6071 | 57.28 | 2 | 106.7 | 1.8 | 82.0 | 13.9 |
| −2 4 2 | 1.6071 | 57.28 | 2 | 16.8 | 0.0 | 47.5 | 4.7 |
| 2 4 6 | 1.5932 | 57.83 | 2 | 135.7 | 2.9 | 81.9 | 13.7 |
| −1 5 2 | 1.5894 | 57.98 | 2 | 80.3 | 1.0 | 55.5 | 6.3 |
| 1 −5 0 | 1.5865 | 58.10 | 2 | 135.4 | 2.9 | 52.4 | 5.6 |
| 5 1 4 | 1.5820 | 58.28 | 2 | 84.7 | 1.1 | 100.4 | 20.3 |
| 2 6 4 | 1.5630 | 59.05 | 2 | 28.4 | 0.1 | 55.6 | 6.1 |
| 1 6 1 | 1.5595 | 59.20 | 2 | 5.5 | 0.0 | 54.7 | 5.9 |
| 4 2 6 | 1.5492 | 59.63 | 2 | 50.7 | 0.4 | 53.5 | 5.6 |
| 1 −3 4 | 1.5439 | 59.86 | 2 | 40.5 | 0.2 | 56.1 | 6.1 |
| 5 4 1 | 1.5367 | 60.17 | 2 | 61.1 | 0.5 | 49.8 | 4.8 |
| 0 2 6 | 1.5217 | 60.82 | 2 | 62.4 | 0.5 | 58.8 | 6.5 |
| 1 −2 5 | 1.5149 | 61.12 | 2 | 44.7 | 0.3 | 60.2 | 6.8 |
| 1 −4 3 | 1.5048 | 61.58 | 2 | 119.5 | 2.0 | 68.1 | 8.6 |
| 1 3 −4 | 1.4992 | 61.83 | 2 | 113.2 | 1.7 | 64.8 | 7.7 |
| 5 5 2 | 1.4920 | 62.17 | 2 | 55.4 | 0.4 | 69.0 | 8.7 |
| 0 6 2 | 1.4910 | 62.21 | 2 | 41.1 | 0.2 | 52.0 | 4.9 |
| 6 3 3 | 1.4378 | 64.79 | 2 | 113.6 | 1.6 | 63.2 | 6.9 |
| −3 1 4 | 1.4263 | 65.38 | 2 | 95.6 | 1.1 | 54.7 | 5.1 |
| 3 4 7 | 1.4130 | 66.07 | 2 | 101.6 | 1.2 | 53.8 | 4.9 |
| −4 2 2 | 1.4063 | 66.43 | 2 | 79.0 | 0.7 | 61.0 | 6.2 |
| −1 1 6 | 1.3885 | 67.39 | 2 | 96.9 | 1.1 | 58.0 | 5.5 |
| −1 6 1 | 1.3695 | 68.45 | 2 | 115.5 | 1.5 | 61.4 | 6.0 |
| 4 6 6 | 1.3644 | 68.74 | 2 | 58.2 | 0.4 | 63.6 | 6.4 |
| −4 1 3 | 1.3594 | 69.03 | 2 | 114.5 | 1.4 | 69.1 | 7.5 |
| 4 7 3 | 1.3446 | 69.90 | 2 | 131.2 | 1.8 | 79.1 | 9.7 |

### Limits

As a test, six supercells were drawn from the harmonic phonons' own distribution of displacements, with zero-point motion. This is the rms force that the harmonic constants miss in them, as a share of the whole, at the first of 100, 300 and 600 K where it passes 40%. The test's supercell is smaller than the phonons', and has harmonic constants of its own. A large share need not shift an element's mean frequency much.

| T (K) | All atoms of F2 | Na | Cl | Cu | Te |
| --- | --- | --- | --- | --- | --- |
| 100 | 34% | 30% | 32% | 45% | 19% |
| 300 | 57% | 50% | 54% | 68% | 30% |

Texture, absorption, anomalous scattering and diffuse scattering are left out. Each ordering is periodic, so lines that come only from its order would be weaker, broader or absent in a disordered sample. With the force constants interpolated between the supercell's own wave vectors, F2 has imaginary modes down to 0.28i THz, which are left out of any sum that meets them. At q = (0, −1/9, 1/9) in the conventional cell's reciprocal axes, interpolation gives 0.28i THz, and a supercell that holds that wave vector gives 0.25 THz. So that mode is an artefact of the interpolation. In F2 57% of the rms force at 300 K isn't harmonic, so its values at that temperature and above are rough. For Cu in F2 45% of the rms force isn't harmonic at 100 K, so that element's motion is rough from there. No separate long-range electric term is added to the phonons, so the splitting of longitudinal from transverse optical modes is missing at Γ and rough near it.

## Local structure and the atoms' vibrations of polymorph F2

The phonons here are calculated in the learned interatomic potential that was used for the structure search.

Total scattering and X-ray absorption fine structure see distances between atoms, blurred by vibration. Neighbours tend to move together, so the blur is less than their separate motions would give. For two atoms joined by the unit vector d, the mean square relative displacement is σ² = d·U₁·d + d·U₂·d − 2⟨(d·u₁)(d·u₂)⟩, where U is an atom's own mean square displacement and the last term is summed over all the phonons with their phases.

Polymorph F2's values are those of ordering F2-1 (P1, 30 atoms) alone. It stands for 100% of the weight at 300 K, which is its own and that of any other orderings that weren't calculated and are assigned to it. It is periodic, so disorder among the sites isn't included.

### Polymorph F2

The phonons are the learned potential's, from a supercell of 1800 atoms and a mesh of 10×8×8 wave vectors. Distances are those of its static structure, with no thermal expansion.

#### Near contacts

Each row is a set of contacts that symmetry makes equal, in the first shell of its two elements. Two elements are listed if their shortest distance is within 1.25 times the larger of their nearest-neighbour distances. A shell ends at the widest gap in their distances that begins within 1.35 times the shortest. σ² is in Å². The last column is the share of the two atoms' separate motion at 300 K that their moving together removes.

| Pair | Length (Å) | In the primitive cell | σ² at 20 K | σ² at 100 K | σ² at 200 K | σ² at 300 K | σ² at 450 K | σ² at 600 K | Correlation |
| --- | --- | --- | --- | --- | --- | --- | --- | --- | --- |
| Na–Cl | 2.715 | 1 | 0.0066 | 0.0080 | 0.0123 | 0.0173 | 0.0252 | 0.0333 | 71% |
| Na–Cl | 2.733 | 1 | 0.0072 | 0.0092 | 0.0145 | 0.0206 | 0.0301 | 0.0398 | 78% |
| Na–Cl | 2.735 | 1 | 0.0069 | 0.0086 | 0.0134 | 0.0189 | 0.0276 | 0.0364 | 72% |
| Na–Cl | 2.735 | 1 | 0.0072 | 0.0093 | 0.0147 | 0.0209 | 0.0305 | 0.0403 | 77% |
| Na–Cl | 2.752 | 1 | 0.0072 | 0.0091 | 0.0143 | 0.0203 | 0.0297 | 0.0392 | 67% |
| Na–Cl | 2.761 | 1 | 0.0070 | 0.0090 | 0.0141 | 0.0200 | 0.0293 | 0.0386 | 60% |
| Na–Cl | 2.772 | 1 | 0.0070 | 0.0090 | 0.0141 | 0.0200 | 0.0293 | 0.0386 | 62% |
| Na–Cl | 2.774 | 1 | 0.0075 | 0.0097 | 0.0156 | 0.0222 | 0.0326 | 0.0430 | 69% |
| Na–Cl | 2.780 | 1 | 0.0071 | 0.0093 | 0.0147 | 0.0210 | 0.0306 | 0.0405 | 61% |
| Na–Cl | 2.782 | 1 | 0.0072 | 0.0095 | 0.0153 | 0.0217 | 0.0318 | 0.0421 | 64% |
| Na–Cl | 2.791 | 1 | 0.0079 | 0.0113 | 0.0188 | 0.0271 | 0.0399 | 0.0528 | 65% |
| Na–Cl | 2.803 | 1 | 0.0083 | 0.0119 | 0.0200 | 0.0288 | 0.0424 | 0.0562 | 68% |
| Na–Cl | 2.806 | 1 | 0.0077 | 0.0104 | 0.0170 | 0.0243 | 0.0356 | 0.0471 | 62% |
| Na–Cl | 2.808 | 1 | 0.0077 | 0.0104 | 0.0170 | 0.0244 | 0.0357 | 0.0473 | 55% |
| Na–Cl | 2.812 | 1 | 0.0076 | 0.0104 | 0.0169 | 0.0243 | 0.0356 | 0.0471 | 58% |
| Na–Cl | 2.815 | 1 | 0.0075 | 0.0103 | 0.0169 | 0.0241 | 0.0354 | 0.0469 | 57% |
| Na–Cl | 2.833 | 1 | 0.0079 | 0.0111 | 0.0183 | 0.0262 | 0.0385 | 0.0510 | 56% |
| Na–Cl | 2.836 | 1 | 0.0081 | 0.0115 | 0.0192 | 0.0276 | 0.0405 | 0.0537 | 61% |
| Na–Cl | 2.839 | 1 | 0.0079 | 0.0110 | 0.0182 | 0.0262 | 0.0385 | 0.0510 | 50% |
| Na–Cl | 2.842 | 1 | 0.0084 | 0.0123 | 0.0207 | 0.0298 | 0.0440 | 0.0583 | 60% |
| Na–Cl | 2.864 | 1 | 0.0084 | 0.0123 | 0.0206 | 0.0298 | 0.0439 | 0.0582 | 52% |
| Na–Cl | 2.870 | 1 | 0.0089 | 0.0133 | 0.0226 | 0.0327 | 0.0482 | 0.0639 | 58% |
| Na–Cl | 3.421 | 1 | 0.0194 | 0.0531 | 0.1020 | 0.1519 | 0.2270 | 0.3023 | −15% |
| Na–Cl | 3.469 | 1 | 0.0148 | 0.0366 | 0.0691 | 0.1025 | 0.1529 | 0.2036 | −6% |
| Na–Cl | 3.474 | 1 | 0.0179 | 0.0469 | 0.0896 | 0.1333 | 0.1991 | 0.2651 | −15% |
| Na–Cl | 3.487 | 1 | 0.0176 | 0.0478 | 0.0915 | 0.1361 | 0.2034 | 0.2708 | −16% |
| Cu–Cl | 2.219 | 1 | 0.0028 | 0.0032 | 0.0043 | 0.0058 | 0.0082 | 0.0108 | 91% |
| Cu–Cl | 2.220 | 1 | 0.0029 | 0.0033 | 0.0046 | 0.0062 | 0.0088 | 0.0115 | 90% |
| Cu–Cl | 2.229 | 1 | 0.0030 | 0.0033 | 0.0046 | 0.0062 | 0.0088 | 0.0115 | 93% |
| Cu–Cl | 2.269 | 1 | 0.0035 | 0.0046 | 0.0071 | 0.0100 | 0.0145 | 0.0191 | 84% |
| Cu–Cl | 2.276 | 1 | 0.0033 | 0.0041 | 0.0059 | 0.0082 | 0.0118 | 0.0156 | 88% |
| Cu–Cl | 2.279 | 1 | 0.0036 | 0.0049 | 0.0077 | 0.0108 | 0.0157 | 0.0207 | 90% |
| Cu–Cl | 2.292 | 1 | 0.0038 | 0.0053 | 0.0084 | 0.0120 | 0.0175 | 0.0230 | 89% |
| Cu–Cl | 2.303 | 1 | 0.0036 | 0.0047 | 0.0071 | 0.0100 | 0.0145 | 0.0191 | 87% |
| Cu–Cl | 2.318 | 1 | 0.0038 | 0.0050 | 0.0078 | 0.0110 | 0.0160 | 0.0211 | 84% |
| Cu–Cl | 2.322 | 1 | 0.0038 | 0.0050 | 0.0079 | 0.0111 | 0.0162 | 0.0214 | 83% |
| Cu–Cl | 2.322 | 1 | 0.0038 | 0.0049 | 0.0075 | 0.0106 | 0.0154 | 0.0202 | 83% |
| Cu–Cl | 2.327 | 1 | 0.0035 | 0.0042 | 0.0061 | 0.0085 | 0.0123 | 0.0161 | 83% |
| Cu–Cl | 2.337 | 1 | 0.0041 | 0.0059 | 0.0095 | 0.0136 | 0.0199 | 0.0263 | 80% |
| Cu–Cl | 2.344 | 1 | 0.0046 | 0.0072 | 0.0122 | 0.0175 | 0.0258 | 0.0342 | 78% |
| Cu–Cl | 2.346 | 1 | 0.0037 | 0.0045 | 0.0069 | 0.0096 | 0.0139 | 0.0183 | 80% |
| Cu–Cl | 2.348 | 1 | 0.0043 | 0.0063 | 0.0103 | 0.0148 | 0.0217 | 0.0287 | 84% |
| Cu–Cl | 2.350 | 1 | 0.0042 | 0.0060 | 0.0097 | 0.0138 | 0.0203 | 0.0268 | 84% |
| Cu–Cl | 2.360 | 1 | 0.0037 | 0.0047 | 0.0071 | 0.0100 | 0.0145 | 0.0191 | 82% |
| Cu–Cl | 2.363 | 1 | 0.0047 | 0.0068 | 0.0112 | 0.0161 | 0.0237 | 0.0314 | 81% |
| Cu–Cl | 2.369 | 1 | 0.0039 | 0.0050 | 0.0079 | 0.0111 | 0.0161 | 0.0213 | 78% |
| Cu–Cl | 2.384 | 1 | 0.0042 | 0.0053 | 0.0083 | 0.0117 | 0.0171 | 0.0225 | 78% |
| Cu–Cl | 2.385 | 1 | 0.0054 | 0.0095 | 0.0166 | 0.0241 | 0.0357 | 0.0474 | 78% |
| Cu–Cl | 2.391 | 1 | 0.0057 | 0.0104 | 0.0185 | 0.0271 | 0.0401 | 0.0533 | 63% |
| Cu–Cl | 2.392 | 1 | 0.0057 | 0.0111 | 0.0198 | 0.0290 | 0.0430 | 0.0571 | 75% |
| Cu–Cl | 2.395 | 1 | 0.0051 | 0.0085 | 0.0146 | 0.0212 | 0.0314 | 0.0416 | 77% |
| Cu–Cl | 2.402 | 1 | 0.0059 | 0.0118 | 0.0212 | 0.0310 | 0.0461 | 0.0612 | 61% |
| Cu–Cl | 2.412 | 1 | 0.0046 | 0.0061 | 0.0099 | 0.0141 | 0.0207 | 0.0273 | 74% |
| Cu–Cl | 2.596 | 1 | 0.0107 | 0.0298 | 0.0572 | 0.0851 | 0.1272 | 0.1693 | 31% |
| Te–Cl | 2.481 | 1 | 0.0024 | 0.0027 | 0.0037 | 0.0049 | 0.0070 | 0.0091 | 89% |
| Te–Cl | 2.512 | 1 | 0.0028 | 0.0039 | 0.0060 | 0.0084 | 0.0122 | 0.0160 | 81% |
| Te–Cl | 2.513 | 1 | 0.0027 | 0.0033 | 0.0049 | 0.0068 | 0.0098 | 0.0128 | 85% |
| Te–Cl | 2.544 | 1 | 0.0027 | 0.0034 | 0.0050 | 0.0070 | 0.0101 | 0.0132 | 84% |
| Te–Cl | 2.638 | 1 | 0.0032 | 0.0044 | 0.0071 | 0.0100 | 0.0146 | 0.0193 | 78% |
| Te–Cl | 2.675 | 1 | 0.0037 | 0.0056 | 0.0093 | 0.0134 | 0.0197 | 0.0261 | 72% |
| Te–Cl | 2.714 | 1 | 0.0037 | 0.0052 | 0.0085 | 0.0122 | 0.0178 | 0.0236 | 74% |
| Te–Cl | 2.762 | 1 | 0.0038 | 0.0052 | 0.0085 | 0.0122 | 0.0178 | 0.0236 | 74% |
| Cu–Te | 2.477 | 1 | 0.0023 | 0.0028 | 0.0043 | 0.0061 | 0.0088 | 0.0117 | 82% |
| Cu–Te | 2.481 | 1 | 0.0023 | 0.0028 | 0.0042 | 0.0060 | 0.0087 | 0.0115 | 83% |

Where a shell is narrow, a measurement sees its thermal σ² and the static variance of its lengths added together. By kind, and split at any gap of over 0.2 Å, these are:

| Pair | Contacts in the primitive cell | Mean length (Å) | Static variance (Å²) | Thermal σ² at 20 K (Å²) | At 300 K | Range of lengths (Å) | Range of σ² at 300 K |
| --- | --- | --- | --- | --- | --- | --- | --- |
| Na–Cl from 2.71 Å | 22 | 2.794 | 0.0018 | 0.0076 | 0.0240 | 2.715 to 2.870 | 0.0173 to 0.0327 |
| Na–Cl from 3.42 Å | 4 | 3.463 | 0.0006 | 0.0174 | 0.1309 | 3.421 to 3.487 | 0.1025 to 0.1519 |
| Cu–Cl | 28 | 2.341 | 0.0053 | 0.0044 | 0.0164 | 2.219 to 2.596 | 0.0058 to 0.0851 |
| Te–Cl | 8 | 2.605 | 0.0098 | 0.0031 | 0.0093 | 2.481 to 2.762 | 0.0049 to 0.0134 |
| Cu–Te | 2 | 2.479 | 0.0000 | 0.0023 | 0.0060 | 2.477 to 2.481 | 0.0060 to 0.0061 |

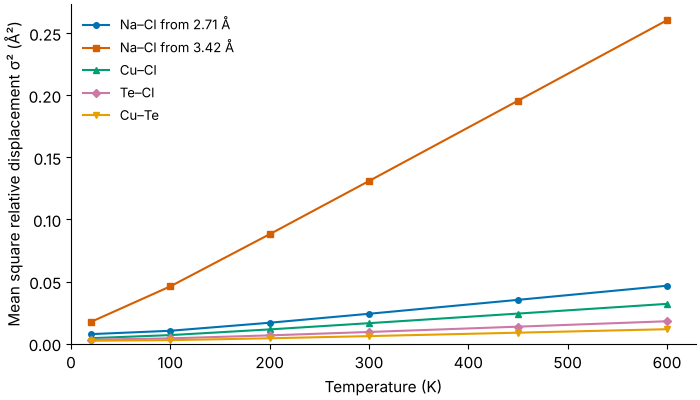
The mean σ² of each kind of near contact in F2. A stiff bond has a small value that rises slowly.

#### Pair distribution

Every pair within 13.5 Å adds a Gaussian of variance σ² at its distance. With ρᵢⱼ(r) the pairs of two elements per Å and per atom, each counted from both of its atoms, ρ the atoms per Å³ and w an element's weight, G(r) = Σ wᵢ·wⱼ·ρᵢⱼ(r)/(⟨w⟩²·r) − 4πr·ρ. Here ρ = 1/22.795. For X-rays w is taken as the atomic number, and for neutrons it is the natural element's scattering length in pymatgen's table. At 300 K, in 1/Å²:

| r (Å) | X-rays | neutrons |
| --- | --- | --- |
| 1.20 | −0.66 | −0.66 |
| 1.30 | −0.72 | −0.72 |
| 1.40 | −0.77 | −0.77 |
| 1.50 | −0.83 | −0.83 |
| 1.60 | −0.88 | −0.88 |
| 1.70 | −0.94 | −0.94 |
| 1.80 | −0.99 | −0.99 |
| 1.90 | −1.04 | −1.04 |
| 2.00 | −1.03 | −1.03 |
| 2.10 | −0.65 | −0.60 |
| 2.20 | 0.57 | 0.73 |
| 2.30 | 1.46 | 1.62 |
| 2.40 | 1.75 | 1.26 |
| 2.50 | 1.71 | 0.54 |
| 2.60 | 0.56 | −0.11 |
| 2.70 | 0.03 | −0.28 |
| 2.80 | −0.29 | −0.43 |
| 2.90 | −0.73 | −0.78 |
| 3.00 | −1.07 | −1.11 |
| 3.10 | −1.22 | −1.28 |
| 3.20 | −1.20 | −1.24 |
| 3.30 | −0.99 | −0.91 |
| 3.40 | −0.55 | −0.20 |
| 3.50 | 0.05 | 0.78 |
| 3.60 | 0.61 | 1.62 |
| 3.70 | 0.89 | 1.91 |
| 3.80 | 0.89 | 1.63 |
| 3.90 | 0.82 | 1.20 |
| 4.00 | 0.81 | 0.89 |
| 4.10 | 0.75 | 0.67 |
| 4.20 | 0.54 | 0.40 |
| 4.30 | 0.27 | 0.08 |
| 4.40 | 0.05 | −0.21 |
| 4.50 | −0.10 | −0.42 |
| 4.60 | −0.24 | −0.55 |
| 4.70 | −0.38 | −0.63 |
| 4.80 | −0.48 | −0.65 |
| 4.90 | −0.52 | −0.65 |
| 5.00 | −0.52 | −0.60 |
| 5.10 | −0.45 | −0.43 |
| 5.20 | −0.39 | −0.25 |
| 5.30 | −0.39 | −0.21 |
| 5.40 | −0.36 | −0.17 |
| 5.50 | −0.29 | −0.07 |
| 5.60 | −0.18 | 0.00 |
| 5.70 | −0.02 | 0.07 |
| 5.80 | 0.14 | 0.14 |
| 5.90 | 0.21 | 0.15 |
| 6.00 | 0.15 | 0.07 |
| 6.10 | 0.01 | −0.03 |
| 6.20 | −0.12 | −0.09 |
| 6.30 | −0.22 | −0.11 |
| 6.40 | −0.27 | −0.12 |
| 6.50 | −0.27 | −0.14 |
| 6.60 | −0.20 | −0.13 |
| 6.70 | −0.03 | −0.08 |
| 6.80 | 0.22 | 0.01 |
| 6.90 | 0.44 | 0.10 |
| 7.00 | 0.52 | 0.18 |
| 7.10 | 0.47 | 0.24 |
| 7.20 | 0.40 | 0.27 |
| 7.30 | 0.41 | 0.28 |
| 7.40 | 0.48 | 0.28 |
| 7.50 | 0.54 | 0.28 |
| 7.60 | 0.52 | 0.28 |
| 7.70 | 0.39 | 0.26 |
| 7.80 | 0.19 | 0.19 |
| 7.90 | −0.04 | 0.09 |
| 8.00 | −0.23 | −0.01 |

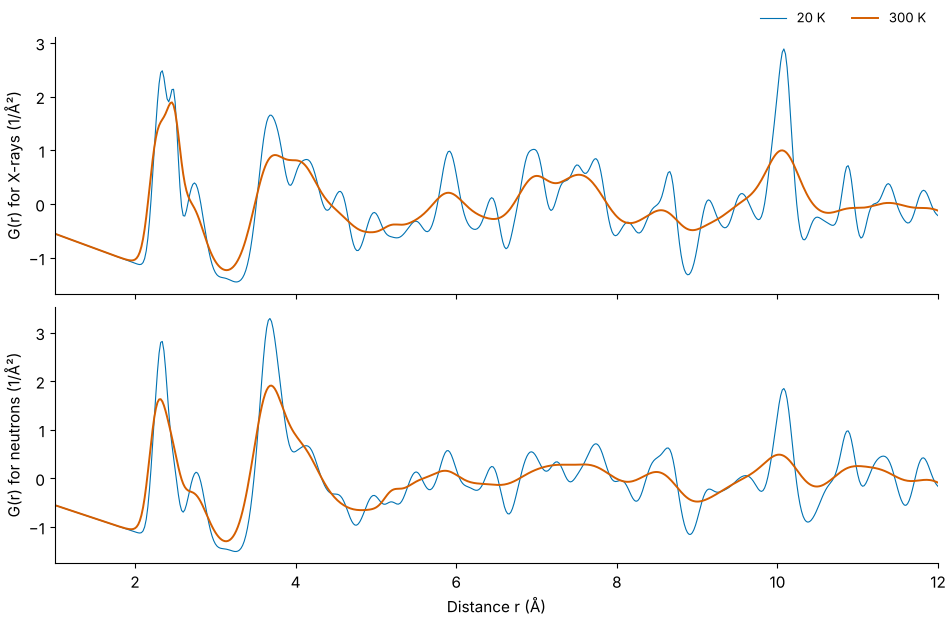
The reduced pair distribution function of F2 at 20 and 300 K, weighted for X-rays and for neutrons. The peaks' widths come from harmonic vibration alone, with no instrument's blur.

#### Kinetic energies and isotopes

An atom's kinetic energy K is half of its share of every mode's energy, and its mean force constant is its mass times its mean square angular frequency. K exceeds the classical 3kT/2 by an amount that, when hot, goes as the force constant over the mass, so among one element's sites the stiffest draws the heavy isotopes most. Modes too soft to count elsewhere are given their classical energy here. For a nominal isotope one unit heavier than the element's mean mass m, whether or not it has one, ln β = (K/kT − 3/2)/(m + 1), to first order in the mass. For the first site below at 300 K that is (40.568/25.852 − 1.5)/(22.99 + 1) = 2.89×10⁻³. Between two phases at equilibrium the difference of their 1000 ln β is the vibrational part of the fractionation, per thousand. In the heaviest elements the nucleus's size matters more.

| Element | Atoms | Nearest neighbour (Å) | K at 20 K (meV) | K at 300 K | K at 600 K | Force constant (N/m) | 1000 ln β at 300 K | At 600 K |
| --- | --- | --- | --- | --- | --- | --- | --- | --- |
| Na | 1 | 2.735 | 13.761 | 40.568 | 78.459 | 33 | 2.89 | 0.73 |
| Na | 1 | 2.733 | 12.794 | 40.367 | 78.357 | 29 | 2.56 | 0.65 |
| Na | 1 | 2.715 | 13.862 | 40.595 | 78.473 | 34 | 2.93 | 0.74 |
| Na | 1 | 2.735 | 12.257 | 40.214 | 78.280 | 26 | 2.32 | 0.58 |
| Cl | 1 | 2.220 | 15.238 | 41.323 | 78.851 | 73 | 2.70 | 0.69 |
| Cl | 1 | 2.363 | 14.989 | 41.054 | 78.710 | 65 | 2.42 | 0.61 |
| Cl | 1 | 2.276 | 16.785 | 41.537 | 78.955 | 79 | 2.93 | 0.74 |
| Cl | 1 | 2.337 | 14.383 | 40.910 | 78.637 | 61 | 2.26 | 0.57 |
| Cl | 1 | 2.279 | 16.155 | 41.351 | 78.861 | 74 | 2.73 | 0.69 |
| Cl | 1 | 2.269 | 15.018 | 41.006 | 78.684 | 64 | 2.36 | 0.60 |
| Cl | 1 | 2.344 | 15.076 | 40.966 | 78.663 | 62 | 2.32 | 0.59 |
| Cl | 1 | 2.322 | 15.606 | 41.174 | 78.770 | 69 | 2.54 | 0.64 |
| Cl | 1 | 2.512 | 13.858 | 40.829 | 78.597 | 59 | 2.18 | 0.55 |
| Cl | 1 | 2.229 | 14.955 | 41.124 | 78.747 | 67 | 2.49 | 0.63 |
| Cl | 1 | 2.219 | 16.056 | 41.464 | 78.922 | 77 | 2.85 | 0.72 |
| Cl | 1 | 2.318 | 15.017 | 41.091 | 78.729 | 66 | 2.45 | 0.62 |
| Cl | 1 | 2.303 | 16.513 | 41.397 | 78.883 | 75 | 2.78 | 0.70 |
| Cl | 1 | 2.481 | 14.360 | 41.013 | 78.692 | 64 | 2.37 | 0.60 |
| Cl | 1 | 2.391 | 15.055 | 41.123 | 78.746 | 67 | 2.49 | 0.63 |
| Cl | 1 | 2.322 | 15.657 | 41.204 | 78.786 | 69 | 2.57 | 0.65 |
| Cu | 1 | 2.303 | 8.396 | 39.660 | 78.002 | 45 | 0.53 | 0.13 |
| Cu | 1 | 2.322 | 8.214 | 39.611 | 77.976 | 42 | 0.50 | 0.13 |
| Cu | 1 | 2.346 | 10.773 | 40.015 | 78.180 | 63 | 0.74 | 0.19 |
| Cu | 1 | 2.269 | 8.432 | 39.762 | 78.054 | 50 | 0.59 | 0.15 |
| Cu | 1 | 2.229 | 8.835 | 39.915 | 78.133 | 58 | 0.68 | 0.17 |
| Cu | 1 | 2.318 | 8.331 | 39.619 | 77.981 | 43 | 0.50 | 0.13 |
| Cu | 1 | 2.327 | 10.860 | 40.045 | 78.196 | 65 | 0.76 | 0.19 |
| Cu | 1 | 2.219 | 9.384 | 40.055 | 78.206 | 66 | 0.77 | 0.19 |
| Te | 1 | 2.481 | 11.089 | 40.198 | 78.275 | 146 | 0.43 | 0.11 |
| Te | 1 | 2.477 | 11.184 | 40.186 | 78.268 | 145 | 0.42 | 0.11 |

### Limits

As a test, six supercells were drawn from the harmonic phonons' own distribution of displacements, with zero-point motion. This is the rms force that the harmonic constants miss in them, as a share of the whole, at the first of 100, 300 and 600 K where it passes 40%. The test's supercell is smaller than the phonons', and has harmonic constants of its own. A large share need not shift an element's mean frequency much.

| T (K) | All atoms of F2 | Na | Cl | Cu | Te |
| --- | --- | --- | --- | --- | --- |
| 100 | 34% | 30% | 32% | 45% | 19% |
| 300 | 57% | 50% | 54% | 68% | 30% |

The motion is harmonic, so the peaks are symmetric. These values have no error bar of their own. With the force constants interpolated between the supercell's own wave vectors, F2 has imaginary modes down to 0.28i THz, which are left out of any sum that meets them. At q = (0, −1/9, 1/9) in the conventional cell's reciprocal axes, interpolation gives 0.28i THz, and a supercell that holds that wave vector gives 0.25 THz. So that mode is an artefact of the interpolation. In F2 57% of the rms force at 300 K isn't harmonic, so its values at that temperature and above are rough. For Cu in F2 45% of the rms force isn't harmonic at 100 K, so that element's motion is rough from there. No separate long-range electric term is added to the phonons, so the splitting of longitudinal from transverse optical modes is missing at Γ and rough near it.
